# Simulated properties of Sr3Sn2Mo7O28, polymorph S45

The nominal charges in Sr3Sn2Mo7O28 are Sr +2, Sn +4, Mo +6 and O -2. A structure search gave the polymorphs and their orderings their names. “The learned potential” is the interatomic potential of that search. Our DFT code, like VASP, is a plane-wave DFT code. These logs supplement a report on the compound, whose other calculations supply the inputs that aren't derived here.

S45, an ordered state, as relaxed in r²SCAN+rVV10 with no U, in fractional coordinates:
P1; a 6.778, b 6.899, c 14.531, α 84.3, β 80.0, γ 81.1
Sr 0.829 0.803 0.096
Sr 0.467 0.110 0.906
Sr 0.615 0.002 0.525
Sn 0.059 0.446 0.757
Sn 0.230 0.427 0.275
Mo 0.976 0.459 0.517
Mo 0.383 0.617 0.022
Mo 0.041 0.974 0.693
Mo 0.504 0.612 0.747
Mo 0.345 0.900 0.304
Mo 0.907 0.303 0.998
Mo 0.787 0.258 0.266
O 0.113 0.443 0.616
O 0.875 0.702 0.495
O 0.319 0.503 0.138
O 0.506 0.447 0.941
O 0.819 0.114 0.368
O 0.776 0.459 0.085
O 0.151 0.203 0.016
O 0.523 0.814 0.020
O 0.152 0.723 0.990
O 0.153 0.371 0.417
O 0.206 0.029 0.594
O 0.356 0.398 0.775
O 0.779 0.107 0.981
O 0.048 0.150 0.777
O 0.571 0.823 0.235
O 0.234 0.137 0.255
O 0.400 0.917 0.414
O 0.501 0.709 0.633
O 0.799 0.983 0.669
O 0.951 0.465 0.894
O 0.120 0.730 0.745
O 0.938 0.459 0.253
O 0.527 0.367 0.287
O 0.850 0.101 0.175
O 0.184 0.716 0.302
O 0.780 0.319 0.540
O 0.760 0.496 0.744
O 0.461 0.810 0.817
Sr has 6 or 7 O at 2.43–2.76 Å; Sn has 6 O at 2.01–2.05 Å; Mo has 4 O at 1.72–1.89 Å.
By those neighbours, the Sr polyhedra share edges with one another and form isolated groups; no two Sn share an anion; no two Mo share an anion. All the bonds between cations and anions together form a three-dimensional network.

A calculation below may use another cell or other axes, or relax the structure again.

## Charges and bonding of Sr3Sn2Mo7O28 in polymorph S45

It is one ordered structure, in space group P1.

Bader's analysis divides space at the surfaces across which the electron density has no gradient, so that each nucleus has a basin. The basins were found in the density of all electrons, rebuilt from the projector-augmented waves, with the weights of Yu and Trinkle in critic2. The smooth valence density was then added up in them, since a grid can't resolve the cusps at the nuclei.

The cell has 40 atoms, and these vectors in Å, which fix the axes x, y and z and all fractional coordinates: a₁ = (6.7779, 0.0279, -0.0085); a₂ = (1.0451, 6.8192, 0.0116); a₃ = (2.5442, 1.0551, 14.2678). The density is that of r²SCAN+rVV10 in VASP at 600 eV, on a 3×3×2 mesh of k-points, and is tabulated on a grid of 100×100×216 points.

```
       N       E                     dE             d eps       ncg     rms          rms(c)
DAV:   1    -0.547898464713E+03   -0.54790E+03   -0.82114E+00  7608   0.235E+01    0.157E+01
DAV:   2    -0.547882075495E+03    0.16389E-01   -0.59410E-01  7568   0.669E+00    0.842E+00
DAV:   3    -0.547879553663E+03    0.25218E-02   -0.15899E-01  7592   0.463E+00    0.854E-01
DAV:   4    -0.547872592077E+03    0.69616E-02   -0.39440E-02  7488   0.159E+00    0.664E-01
DAV:   5    -0.547873075186E+03   -0.48311E-03   -0.64000E-03  7808   0.520E-01    0.562E-01
DAV:   6    -0.547873107121E+03   -0.31934E-04   -0.13306E-03  7448   0.365E-01    0.311E-01
DAV:   7    -0.547872936038E+03    0.17108E-03   -0.11094E-03  7576   0.383E-01    0.102E-01
DAV:   8    -0.547872932721E+03    0.33172E-05   -0.21055E-04  6776   0.929E-02    0.573E-02
DAV:   9    -0.547872928706E+03    0.40147E-05   -0.15819E-05  3264   0.314E-02
   1 F= -.54787293E+03 E0= -.54787293E+03  d E =-.466766E-38
```

This is critic2's table, with the atoms in order of atomic number. Volumes are in bohr³, each of 0.14818 Å³. The last column has the valence electrons in each basin, and the columns cp, ncp and mult, which label the sites, aren't used. Nor are Pop and Lap, the sums of the whole density and its Laplacian, which the cusps spoil.

```
* Integrated atomic properties
# Integrable properties 1 to 4
# Id   cp   ncp   Name  Z   mult     Volume            Pop             Lap          electrons
  1    1    1      O    8   --   1.26532930E+02  9.12779503E+00  1.37173572E-01  7.12678687E+00
  2    2    2      O    8   --   1.41219374E+02  8.95296367E+00  1.32956616E-01  6.96081392E+00
  3    3    3      O    8   --   1.15907301E+02  9.14116647E+00 -5.08804486E-02  7.12558402E+00
  4    4    4      O    8   --   1.02419658E+02  9.03026012E+00 -3.42997331E-01  7.06024061E+00
  5    5    5      O    8   --   1.26234712E+02  8.90996824E+00 -7.76521316E-02  6.94703435E+00
  6    6    6      O    8   --   1.02217351E+02  9.04155262E+00 -4.04007835E-01  7.06203518E+00
  7    7    7      O    8   --   1.26989585E+02  8.99399121E+00 -1.35462716E-01  7.01200709E+00
  8    8    8      O    8   --   1.20911627E+02  9.04867191E+00 -1.15724605E-01  7.09097307E+00
  9    9    9      O    8   --   1.24842723E+02  8.99256179E+00 -3.78781057E-02  6.99869827E+00
  10   10   10     O    8   --   1.25097747E+02  9.13080343E+00  2.30085668E-02  7.10150459E+00
  11   11   11     O    8   --   1.27135168E+02  8.91080887E+00  3.61730959E-02  6.91884293E+00
  12   12   12     O    8   --   1.19082398E+02  9.16092760E+00 -2.08321434E-01  7.18163245E+00
  13   13   13     O    8   --   1.22610034E+02  9.10363499E+00 -5.29269409E-02  7.08579533E+00
  14   14   14     O    8   --   1.20905097E+02  9.21932665E+00 -6.72121997E-02  7.12686057E+00
  15   15   15     O    8   --   1.25863639E+02  8.95842456E+00  5.34142002E-02  6.96637969E+00
  16   16   16     O    8   --   1.14799317E+02  9.09177762E+00 -2.71330189E-01  7.12041891E+00
  17   17   17     O    8   --   1.48596899E+02  8.95051977E+00  6.13711824E-01  6.96964361E+00
  18   18   18     O    8   --   1.19761971E+02  9.00512712E+00  3.57058248E-02  6.91881873E+00
  19   19   19     O    8   --   1.31667548E+02  8.95934419E+00  1.07491427E+00  6.98000913E+00
  20   20   20     O    8   --   1.08200954E+02  9.09608866E+00 -6.43839163E-02  7.09389632E+00
  21   21   21     O    8   --   1.05114592E+02  9.39778910E+00 -2.12845690E-01  7.12984107E+00
  22   22   22     O    8   --   1.15827494E+02  9.14430201E+00  8.37937663E-02  7.11611780E+00
  23   23   23     O    8   --   1.21870624E+02  9.09852266E+00 -3.79554691E-01  7.11179859E+00
  24   24   24     O    8   --   1.14772320E+02  9.10501603E+00  1.49868714E-01  7.00748161E+00
  25   25   25     O    8   --   1.23044236E+02  9.06900328E+00 -8.66315014E-01  7.10091056E+00
  26   26   26     O    8   --   1.43707273E+02  8.99222946E+00  1.72020026E-01  6.96454378E+00
  27   27   27     O    8   --   1.07844368E+02  9.07256683E+00  6.29390259E-01  7.09920371E+00
  28   28   28     O    8   --   1.22989211E+02  9.01074104E+00 -3.76313817E-02  7.00535134E+00
  29   29   29     Sr   38  --   1.21748408E+02  3.51259601E+01  3.57109796E-01  8.29983730E+00
  30   30   30     Sr   38  --   1.32033822E+02  3.51144212E+01  4.38154578E-01  8.28802488E+00
  31   31   31     Sr   38  --   1.32489419E+02  3.46842296E+01 -1.37157544E-02  8.26514639E+00
  32   32   32     Mo   42  --   7.82951546E+01  3.77261962E+01 -4.89442351E-01  1.12998731E+01
  33   33   33     Mo   42  --   7.29941083E+01  3.78777807E+01  1.87530140E-01  1.13008704E+01
  34   34   34     Mo   42  --   7.90732800E+01  3.81666740E+01 -9.23289179E-01  1.13219829E+01
  35   35   35     Mo   42  --   7.02512719E+01  3.76827367E+01 -1.39279551E-01  1.12827685E+01
  36   36   36     Mo   42  --   8.00107643E+01  3.77595504E+01 -7.14145071E-01  1.13020923E+01
  37   37   37     Mo   42  --   7.03278168E+01  3.77003756E+01 -1.05697888E-01  1.13010389E+01
  38   38   38     Mo   42  --   7.28061432E+01  3.77695392E+01  1.03475695E-01  1.12822313E+01
  39   39   39     Sn   50  --   6.61850703E+01  4.54145935E+01  8.32606706E-02  1.13476083E+01
  40   40   40     Sn   50  --   6.53918169E+01  4.56513242E+01  1.39903281E+00  1.13253027E+01
------------------------------------------------------------------------------------------------
  Sum                            4.44777323E+03  7.14389266E+02  3.54694052E-12  3.24000001E+02
```

critic2 took 8.8 s, reading the grids included, with 16 threads (Intel(R) Xeon(R) Processor).

The basins hold 324.000 of the cell's 324 valence electrons, and fill 659.09 of its 659.09 Å³. An atom's charge is the valence count that the calculation gives it, less the electrons N in its basin. Its radius is that of a sphere of the basin's volume.

| Site | Atoms | Fractional position | Valence | N | Charge (e) | Volume (Å³) | Radius (Å) |
| --- | --- | --- | --- | --- | --- | --- | --- |
| Sr1 | 1 | 0.829 0.803 0.096 | 10 | 8.300 | +1.700 | 18.04 | 1.63 |
| Sr2 | 1 | 0.467 0.110 0.906 | 10 | 8.288 | +1.712 | 19.57 | 1.67 |
| Sr3 | 1 | 0.615 0.002 0.525 | 10 | 8.265 | +1.735 | 19.63 | 1.67 |
| Sn1 | 1 | 0.059 0.446 0.757 | 14 | 11.348 | +2.652 | 9.81 | 1.33 |
| Sn2 | 1 | 0.230 0.427 0.275 | 14 | 11.325 | +2.675 | 9.69 | 1.32 |
| Mo1 | 1 | 0.976 0.459 0.517 | 14 | 11.300 | +2.700 | 11.60 | 1.40 |
| Mo2 | 1 | 0.383 0.617 0.022 | 14 | 11.301 | +2.699 | 10.82 | 1.37 |
| Mo3 | 1 | 0.041 0.974 0.693 | 14 | 11.322 | +2.678 | 11.72 | 1.41 |
| Mo4 | 1 | 0.504 0.612 0.747 | 14 | 11.283 | +2.717 | 10.41 | 1.35 |
| Mo5 | 1 | 0.345 0.900 0.304 | 14 | 11.302 | +2.698 | 11.86 | 1.41 |
| Mo6 | 1 | 0.907 0.303 0.998 | 14 | 11.301 | +2.699 | 10.42 | 1.36 |
| Mo7 | 1 | 0.787 0.258 0.266 | 14 | 11.282 | +2.718 | 10.79 | 1.37 |
| O1 | 1 | 0.113 0.443 0.616 | 6 | 7.127 | -1.127 | 18.75 | 1.65 |
| O2 | 1 | 0.875 0.702 0.495 | 6 | 6.961 | -0.961 | 20.93 | 1.71 |
| O3 | 1 | 0.319 0.503 0.138 | 6 | 7.126 | -1.126 | 17.18 | 1.60 |
| O4 | 1 | 0.506 0.447 0.941 | 6 | 7.060 | -1.060 | 15.18 | 1.54 |
| O5 | 1 | 0.819 0.114 0.368 | 6 | 6.947 | -0.947 | 18.71 | 1.65 |
| O6 | 1 | 0.776 0.459 0.085 | 6 | 7.062 | -1.062 | 15.15 | 1.53 |
| O7 | 1 | 0.151 0.203 0.016 | 6 | 7.012 | -1.012 | 18.82 | 1.65 |
| O8 | 1 | 0.523 0.814 0.020 | 6 | 7.091 | -1.091 | 17.92 | 1.62 |
| O9 | 1 | 0.152 0.723 0.990 | 6 | 6.999 | -0.999 | 18.50 | 1.64 |
| O10 | 1 | 0.153 0.371 0.417 | 6 | 7.101 | -1.101 | 18.54 | 1.64 |
| O11 | 1 | 0.206 0.029 0.594 | 6 | 6.919 | -0.919 | 18.84 | 1.65 |
| O12 | 1 | 0.356 0.398 0.775 | 6 | 7.182 | -1.182 | 17.65 | 1.62 |
| O13 | 1 | 0.779 0.107 0.981 | 6 | 7.086 | -1.086 | 18.17 | 1.63 |
| O14 | 1 | 0.048 0.150 0.777 | 6 | 7.127 | -1.127 | 17.92 | 1.62 |
| O15 | 1 | 0.571 0.823 0.235 | 6 | 6.966 | -0.966 | 18.65 | 1.65 |
| O16 | 1 | 0.234 0.137 0.255 | 6 | 7.120 | -1.120 | 17.01 | 1.60 |
| O17 | 1 | 0.400 0.917 0.414 | 6 | 6.970 | -0.970 | 22.02 | 1.74 |
| O18 | 1 | 0.501 0.709 0.633 | 6 | 6.919 | -0.919 | 17.75 | 1.62 |
| O19 | 1 | 0.799 0.983 0.669 | 6 | 6.980 | -0.980 | 19.51 | 1.67 |
| O20 | 1 | 0.951 0.465 0.894 | 6 | 7.094 | -1.094 | 16.03 | 1.56 |
| O21 | 1 | 0.120 0.730 0.745 | 6 | 7.130 | -1.130 | 15.58 | 1.55 |
| O22 | 1 | 0.938 0.459 0.253 | 6 | 7.116 | -1.116 | 17.16 | 1.60 |
| O23 | 1 | 0.527 0.367 0.287 | 6 | 7.112 | -1.112 | 18.06 | 1.63 |
| O24 | 1 | 0.850 0.101 0.175 | 6 | 7.008 | -1.008 | 17.01 | 1.60 |
| O25 | 1 | 0.184 0.716 0.302 | 6 | 7.101 | -1.101 | 18.23 | 1.63 |
| O26 | 1 | 0.780 0.319 0.540 | 6 | 6.965 | -0.965 | 21.30 | 1.72 |
| O27 | 1 | 0.760 0.496 0.744 | 6 | 7.099 | -1.099 | 15.98 | 1.56 |
| O28 | 1 | 0.461 0.810 0.817 | 6 | 7.005 | -1.005 | 18.23 | 1.63 |

For an error bar the charges were found again in r²SCAN with lighter settings: 500 eV, a 2×2×1 mesh, a grid of 80×90×180 points and no rVV10.

```
* Integrated atomic properties
# Integrable properties 1 to 4
# Id   cp   ncp   Name  Z   mult     Volume            Pop             Lap          electrons
  1    1    1      O    8   --   1.26151813E+02  9.28906109E+00 -6.05535097E-01  7.12280292E+00
  2    2    2      O    8   --   1.41628658E+02  9.22216388E+00 -8.56355919E-02  6.95757180E+00
  3    3    3      O    8   --   1.15431176E+02  9.06605092E+00 -1.61616635E-01  7.12230617E+00
  4    4    4      O    8   --   1.02321146E+02  8.98383692E+00 -1.08917064E-01  7.05658092E+00
  5    5    5      O    8   --   1.25924557E+02  8.88130436E+00 -6.44098703E-01  6.94328152E+00
  6    6    6      O    8   --   1.02136246E+02  9.07941594E+00 -7.77912833E-01  7.05838343E+00
  7    7    7      O    8   --   1.26644761E+02  9.15470647E+00 -2.45152567E-01  7.00730176E+00
  8    8    8      O    8   --   1.20947190E+02  9.05557316E+00 -3.32156465E-01  7.08796027E+00
  9    9    9      O    8   --   1.24534842E+02  9.03462707E+00  3.39790749E-02  6.99387272E+00
  10   10   10     O    8   --   1.24759215E+02  9.08097312E+00 -4.76767740E-01  7.09667532E+00
  11   11   11     O    8   --   1.26754916E+02  8.84750424E+00 -1.93553591E-01  6.91393929E+00
  12   12   12     O    8   --   1.18658589E+02  9.09802780E+00  1.57904764E+00  7.17779995E+00
  13   13   13     O    8   --   1.22550710E+02  8.99552458E+00 -6.47813760E-02  7.08299269E+00
  14   14   14     O    8   --   1.21443245E+02  9.14190243E+00  4.68006494E-03  7.12710571E+00
  15   15   15     O    8   --   1.25767283E+02  8.96193006E+00 -7.16290929E-01  6.96153396E+00
  16   16   16     O    8   --   1.15127444E+02  9.15845519E+00  3.83278453E-02  7.11986348E+00
  17   17   17     O    8   --   1.48271867E+02  8.91708582E+00 -6.31528284E-02  6.96609262E+00
  18   18   18     O    8   --   1.19351006E+02  9.15177149E+00 -2.04454937E-01  6.91477088E+00
  19   19   19     O    8   --   1.31222968E+02  8.92496139E+00 -1.65797600E+00  6.97493122E+00
  20   20   20     O    8   --   1.07752815E+02  9.37453456E+00 -7.14469775E-01  7.08978091E+00
  21   21   21     O    8   --   1.05628571E+02  9.07588082E+00  2.33211941E+00  7.12903123E+00
  22   22   22     O    8   --   1.15386364E+02  9.08890452E+00  1.34420236E+00  7.11111479E+00
  23   23   23     O    8   --   1.21050784E+02  9.14396045E+00  1.00641004E+00  7.10600437E+00
  24   24   24     O    8   --   1.14876420E+02  9.00612735E+00  8.11989229E-01  7.00423272E+00
  25   25   25     O    8   --   1.23712383E+02  9.02524397E+00  2.61974170E-02  7.10077148E+00
  26   26   26     O    8   --   1.44153885E+02  8.90315271E+00  5.70663372E-01  6.96107089E+00
  27   27   27     O    8   --   1.07113661E+02  9.07966798E+00 -4.27085541E-01  7.09326384E+00
  28   28   28     O    8   --   1.22973928E+02  9.24211009E+00 -3.75036406E-02  7.00227604E+00
  29   29   29     Sr   38  --   1.22086438E+02  3.46958223E+01  7.80347965E-01  8.29975037E+00
  30   30   30     Sr   38  --   1.32650848E+02  3.51960102E+01  2.63839579E-01  8.28860170E+00
  31   31   31     Sr   38  --   1.32416975E+02  3.46954015E+01  1.58302788E-01  8.26470697E+00
  32   32   32     Mo   42  --   7.89261533E+01  3.92042662E+01  1.33735755E+00  1.13133401E+01
  33   33   33     Mo   42  --   7.31964943E+01  3.75877246E+01  2.77512480E-01  1.13148643E+01
  34   34   34     Mo   42  --   7.96069207E+01  3.76875758E+01  1.40204121E+00  1.13352935E+01
  35   35   35     Mo   42  --   7.05071763E+01  3.75184705E+01 -2.64943217E-01  1.12961001E+01
  36   36   36     Mo   42  --   8.05374305E+01  3.75912512E+01 -6.14996612E-04  1.13151835E+01
  37   37   37     Mo   42  --   7.06767287E+01  3.74061678E+01  3.60189979E-01  1.13154290E+01
  38   38   38     Mo   42  --   7.29414244E+01  4.50595034E+01 -1.30904119E+00  1.12956791E+01
  39   39   39     Sn   50  --   6.63001542E+01  4.59823588E+01 -2.64948357E+00  1.13497733E+01
  40   40   40     Sn   50  --   6.56087815E+01  4.41648674E+01 -6.44452763E-01  1.13278741E+01
  41    --   --    ??   --  --   4.12572109E-02  9.51273714E-05  5.83890437E-02  9.51434831E-05
------------------------------------------------------------------------------------------------
  Sum                            4.44777323E+03  7.20773973E+02 -1.36362102E-11  3.24000004E+02
```

critic2 took 4.4 s, reading the grids included, with 16 threads (Intel(R) Xeon(R) Processor @ 2.80GHz).

Then they were found with those settings in the hybrid HSE06.

```
       N       E                     dE             d eps       ncg     rms          rms(c)
DAV:   1    -0.405859244816E+03   -0.40586E+03   -0.55232E+00  2644   0.153E+01    0.469E+00
DAV:   2    -0.405894367577E+03   -0.35123E-01   -0.58884E-01  2980   0.534E+00    0.547E+00
DAV:   3    -0.405873145135E+03    0.21222E-01   -0.99264E-02  2676   0.164E+00    0.548E+00
DAV:   4    -0.405871768081E+03    0.13771E-02   -0.27593E-02  2532   0.101E+00    0.466E+00
DAV:   5    -0.405870211861E+03    0.15562E-02   -0.79461E-03  2104   0.567E-01    0.376E+00
DAV:   6    -0.405869476032E+03    0.73583E-03   -0.15962E-03  1152   0.428E-01    0.284E+00
DAV:   7    -0.405869218649E+03    0.25738E-03   -0.14348E-03  1112   0.518E-01    0.215E+00
DAV:   8    -0.405869119046E+03    0.99603E-04   -0.96925E-04   992   0.412E-01    0.162E+00
DAV:   9    -0.405869110237E+03    0.88091E-05   -0.80817E-04   956   0.525E-01    0.122E+00
DAV:  10    -0.405869148099E+03   -0.37863E-04   -0.81319E-04   920   0.368E-01    0.930E-01
DAV:  11    -0.405869196699E+03   -0.48600E-04   -0.65842E-04   896   0.492E-01    0.705E-01
DAV:  12    -0.405869253414E+03   -0.56715E-04   -0.64460E-04   896   0.308E-01    0.542E-01
DAV:  13    -0.405869299147E+03   -0.45733E-04   -0.50317E-04   896   0.450E-01    0.414E-01
DAV:  14    -0.405869348079E+03   -0.48932E-04   -0.51283E-04   896   0.251E-01
   1 F= -.40586935E+03 E0= -.40586935E+03  d E =-.113571E-12
```

```
* Integrated atomic properties
# Integrable properties 1 to 4
# Id   cp   ncp   Name  Z   mult     Volume            Pop             Lap          electrons
  1    1    1      O    8   --   1.26409533E+02  9.30675731E+00 -4.52469621E-01  7.14063525E+00
  2    2    2      O    8   --   1.42027219E+02  9.23816410E+00 -6.07764859E-02  6.97421090E+00
  3    3    3      O    8   --   1.15623123E+02  9.08260776E+00 -1.43975039E-01  7.13822653E+00
  4    4    4      O    8   --   1.02453973E+02  9.00241035E+00 -1.31106527E-01  7.07447928E+00
  5    5    5      O    8   --   1.26105047E+02  8.89620657E+00 -6.13204631E-01  6.95821540E+00
  6    6    6      O    8   --   1.02298507E+02  9.09865528E+00 -7.62412483E-01  7.07697653E+00
  7    7    7      O    8   --   1.26938356E+02  9.17114637E+00 -2.45056723E-01  7.02325018E+00
  8    8    8      O    8   --   1.21204845E+02  9.07324695E+00 -3.00127035E-01  7.10499431E+00
  9    9    9      O    8   --   1.24837761E+02  9.05048495E+00  1.09318970E-01  7.00924874E+00
  10   10   10     O    8   --   1.25037169E+02  9.09853442E+00 -4.58648615E-01  7.11425370E+00
  11   11   11     O    8   --   1.27060090E+02  8.86297970E+00 -2.06086479E-01  6.92977711E+00
  12   12   12     O    8   --   1.18896774E+02  9.11553972E+00  1.54727893E+00  7.19524069E+00
  13   13   13     O    8   --   1.22835836E+02  9.01353323E+00 -3.97141556E-02  7.10037406E+00
  14   14   14     O    8   --   1.21667036E+02  9.15845349E+00 -5.18366322E-02  7.14373253E+00
  15   15   15     O    8   --   1.26019229E+02  8.97728706E+00 -7.12411906E-01  6.97702318E+00
  16   16   16     O    8   --   1.15452190E+02  9.17628817E+00  8.87353947E-03  7.13742700E+00
  17   17   17     O    8   --   1.48800794E+02  8.93294530E+00 -1.45494024E-01  6.98221919E+00
  18   18   18     O    8   --   1.19536128E+02  9.16721838E+00 -2.17086858E-01  6.93041384E+00
  19   19   19     O    8   --   1.31532315E+02  8.94059097E+00 -1.58379720E+00  6.99098819E+00
  20   20   20     O    8   --   1.08013139E+02  9.39122429E+00 -7.08120002E-01  7.10605071E+00
  21   21   21     O    8   --   1.05837466E+02  9.09403327E+00  2.30792757E+00  7.14704385E+00
  22   22   22     O    8   --   1.15562035E+02  9.10635161E+00  1.20713086E+00  7.12827194E+00
  23   23   23     O    8   --   1.21299083E+02  9.16085514E+00  1.03256499E+00  7.12262004E+00
  24   24   24     O    8   --   1.15066603E+02  9.02443356E+00  7.56427174E-01  7.02241338E+00
  25   25   25     O    8   --   1.23887970E+02  9.04223263E+00  1.32645116E-02  7.11749204E+00
  26   26   26     O    8   --   1.44538263E+02  8.91940986E+00  5.49338734E-01  6.97781635E+00
  27   27   27     O    8   --   1.07257263E+02  9.09657149E+00 -4.11133867E-01  7.11000912E+00
  28   28   28     O    8   --   1.23224544E+02  9.25974556E+00 -3.82378574E-02  7.02006301E+00
  29   29   29     Sr   38  --   1.21814171E+02  3.46885983E+01  7.48629937E-01  8.29266361E+00
  30   30   30     Sr   38  --   1.32469493E+02  3.51886850E+01  2.77130991E-01  8.28152697E+00
  31   31   31     Sr   38  --   1.32280303E+02  3.46885472E+01  1.56168694E-01  8.25872104E+00
  32   32   32     Mo   42  --   7.79588477E+01  3.91428189E+01  1.20230018E+00  1.12522525E+01
  33   33   33     Mo   42  --   7.24353131E+01  3.75264736E+01  2.41363559E-01  1.12533319E+01
  34   34   34     Mo   42  --   7.86243743E+01  3.76259307E+01  1.37567927E+00  1.12740889E+01
  35   35   35     Mo   42  --   6.98040195E+01  3.74557541E+01 -2.26077389E-01  1.12337288E+01
  36   36   36     Mo   42  --   7.95192158E+01  3.75304613E+01  6.77589247E-02  1.12544479E+01
  37   37   37     Mo   42  --   6.99766812E+01  3.73437366E+01  3.40572266E-01  1.12528999E+01
  38   38   38     Mo   42  --   7.21417879E+01  4.49970216E+01 -1.07993122E+00  1.12332786E+01
  39   39   39     Sn   50  --   6.59983164E+01  4.59726573E+01 -2.66884899E+00  1.13405166E+01
  40   40   40     Sn   50  --   6.53284111E+01  4.41555852E+01 -6.85175347E-01  1.13190804E+01
------------------------------------------------------------------------------------------------
  Sum                            4.44777323E+03  7.20774177E+02 -1.57580615E-11  3.24000004E+02
```

The error bar is the root of the sum of the squares of the two changes in each element's mean. It covers the settings and the choice between these two functionals, and not the choice of how to divide space.

| Element | First run (e) | Lighter settings (e) | HSE06 (e) | ± |
| --- | --- | --- | --- | --- |
| Sr | +1.716 | +1.716 | +1.722 | 0.007 |
| Sn | +2.664 | +2.661 | +2.670 | 0.009 |
| Mo | +2.701 | +2.688 | +2.749 | 0.063 |
| O | -1.049 | -1.046 | -1.063 | 0.017 |

Hirshfeld's rule divides space otherwise. It shares the density at each point among the atoms in proportion to their free, neutral densities, and usually gives smaller charges. Here it was applied to the smooth valence density of the first run.

```
* Integrated atomic properties
# Integrable properties 1 to 4
# Id   cp   ncp   Name  Z   mult     Volume            Pop             Lap          electrons
  1    1    1      O    8   --   7.07011770E+01  8.34182951E+00 -2.11877230E+00  6.33677101E+00
  2    2    2      O    8   --   8.08627387E+01  8.31050099E+00 -1.81854637E+00  6.31586534E+00
  3    3    3      O    8   --   6.60879821E+01  8.34241156E+00 -2.18182385E+00  6.32245038E+00
  4    4    4      O    8   --   6.45666976E+01  8.31563624E+00 -2.03942190E+00  6.34356365E+00
  5    5    5      O    8   --   7.67235059E+01  8.27085921E+00 -1.81158607E+00  6.30541280E+00
  6    6    6      O    8   --   6.45226718E+01  8.32441910E+00 -2.04886888E+00  6.34293238E+00
  7    7    7      O    8   --   7.51333747E+01  8.31045187E+00 -1.92121145E+00  6.32609029E+00
  8    8    8      O    8   --   6.75816277E+01  8.30306652E+00 -2.12585664E+00  6.34318206E+00
  9    9    9      O    8   --   7.43419499E+01  8.31351729E+00 -1.90894802E+00  6.31711626E+00
  10   10   10     O    8   --   7.05824955E+01  8.36061605E+00 -2.10629841E+00  6.32728871E+00
  11   11   11     O    8   --   7.68968030E+01  8.28555914E+00 -1.76223699E+00  6.29114000E+00
  12   12   12     O    8   --   6.55873745E+01  8.32720441E+00 -2.28156299E+00  6.34463192E+00
  13   13   13     O    8   --   6.85054863E+01  8.36528504E+00 -2.11274822E+00  6.34540735E+00
  14   14   14     O    8   --   6.74353631E+01  8.41286194E+00 -2.20125711E+00  6.31654475E+00
  15   15   15     O    8   --   7.45639535E+01  8.30408606E+00 -1.86573930E+00  6.30928886E+00
  16   16   16     O    8   --   6.73415408E+01  8.30303191E+00 -2.15210332E+00  6.32779347E+00
  17   17   17     O    8   --   8.17706809E+01  8.30318406E+00 -1.81095314E+00  6.31975528E+00
  18   18   18     O    8   --   7.59910603E+01  8.38460759E+00 -1.78415653E+00  6.29567418E+00
  19   19   19     O    8   --   7.54860160E+01  8.29287123E+00 -1.87035812E+00  6.31124895E+00
  20   20   20     O    8   --   6.54230875E+01  8.31526095E+00 -2.12590055E+00  6.30859124E+00
  21   21   21     O    8   --   6.20727229E+01  8.58865493E+00 -2.26959141E+00  6.31692151E+00
  22   22   22     O    8   --   6.74069517E+01  8.34778256E+00 -2.17091718E+00  6.31570331E+00
  23   23   23     O    8   --   6.82615935E+01  8.31229734E+00 -2.14604965E+00  6.32123314E+00
  24   24   24     O    8   --   6.91338512E+01  8.42438919E+00 -1.96604538E+00  6.32462627E+00
  25   25   25     O    8   --   7.08284542E+01  8.29332290E+00 -2.09069294E+00  6.32110641E+00
  26   26   26     O    8   --   8.03892603E+01  8.35095019E+00 -1.80573494E+00  6.32094307E+00
  27   27   27     O    8   --   6.43914185E+01  8.29292741E+00 -2.15093483E+00  6.31532754E+00
  28   28   28     O    8   --   7.25501479E+01  8.33774494E+00 -1.92097805E+00  6.33020952E+00
  29   29   29     Sr   38  --   2.59571694E+02  3.64016316E+01  4.43081828E+00  9.57526213E+00
  30   30   30     Sr   38  --   2.72651773E+02  3.63451725E+01  4.22896164E+00  9.51784478E+00
  31   31   31     Sr   38  --   3.14204761E+02  3.59290173E+01  4.45021247E+00  9.50915556E+00
  32   32   32     Mo   42  --   2.06000890E+02  3.95221561E+01  4.72167706E+00  1.31027624E+01
  33   33   33     Mo   42  --   1.69169475E+02  3.96791757E+01  4.60402396E+00  1.31101038E+01
  34   34   34     Mo   42  --   1.88476815E+02  3.99337173E+01  4.60061747E+00  1.30959673E+01
  35   35   35     Mo   42  --   1.70622275E+02  3.95100337E+01  4.86815641E+00  1.31164456E+01
  36   36   36     Mo   42  --   2.05924169E+02  3.95371644E+01  4.61110094E+00  1.30868451E+01
  37   37   37     Mo   42  --   1.61174761E+02  3.95125458E+01  4.68801144E+00  1.31205029E+01
  38   38   38     Mo   42  --   1.79772980E+02  3.95830890E+01  4.79949957E+00  1.31025062E+01
  39   39   39     Sn   50  --   1.63990908E+02  4.73750095E+01  5.23518852E+00  1.33275277E+01
  40   40   40     Sn   50  --   1.71072738E+02  4.76252230E+01  5.33102675E+00  1.33182580E+01
------------------------------------------------------------------------------------------------
  Sum                            4.44777323E+03  7.14389266E+02 -1.21893606E-11  3.24000001E+02
```

critic2 took 17.8 s, reading the grids included, with 16 threads (Intel(R) Xeon(R) Processor).

| Element | Valence | Mean N | Hirshfeld charge (e) | Bader charge (e) |
| --- | --- | --- | --- | --- |
| Sr | 10 | 9.534 | +0.466 | +1.716 |
| Sn | 14 | 13.323 | +0.677 | +2.664 |
| Mo | 14 | 13.105 | +0.895 | +2.701 |
| O | 6 | 6.322 | -0.322 | -1.049 |

The nominal charges are oxidation states that were assumed with the composition, and not calculated, so they need not be this structure's. Against them the mean Bader charges are Sr +1.72 for +2 (86%), Sn +2.66 for +4 (67%), Mo +2.70 for +6 (45%) and O -1.05 for -2 (52%).

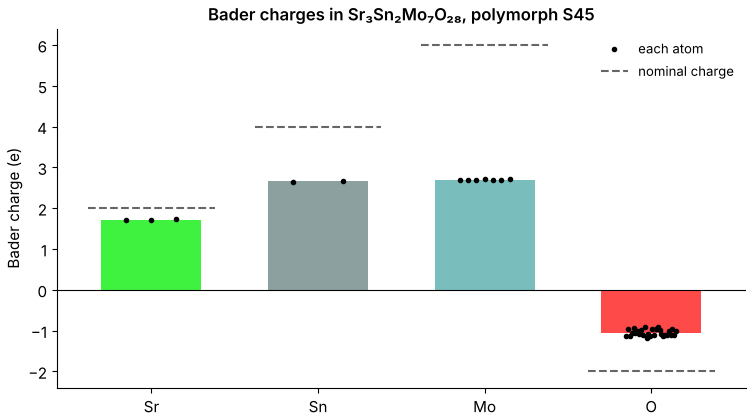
The Bader charge of each atom (dots) and each element's mean (bars), with the assumed nominal charges (dashed).

Neighbours are pairs with no third atom in the sphere that they span, and within 1.2 times either atom's nearest distance, with each distance scaled by the two covalent radii. A contact with under a fifth of the density of the densest one between the same elements is left out, as is one whose line dips twice. Along each pair's straight line the density of all electrons was interpolated, and its least value found. That lies close to the bond critical point of an unbent bond. It is low where closed shells touch, and higher where electrons are shared. Its place divides the distance into two radii.

| Pair | Distance (Å) | In the cell | Least density (e/Å³) | First radius (Å) | Second radius (Å) |
| --- | --- | --- | --- | --- | --- |
| Mo4–O18 | 1.715 | 1 | 1.756 | 0.91 | 0.81 |
| Mo3–O11 | 1.717 | 1 | 1.750 | 0.91 | 0.81 |
| Mo5–O15 | 1.720 | 1 | 1.722 | 0.91 | 0.81 |
| Mo7–O5 | 1.723 | 1 | 1.719 | 0.91 | 0.81 |
| Mo5–O17 | 1.726 | 1 | 1.699 | 0.91 | 0.81 |
| Mo1–O2 | 1.728 | 1 | 1.688 | 0.92 | 0.81 |
| Mo1–O26 | 1.729 | 1 | 1.685 | 0.92 | 0.81 |
| Mo3–O19 | 1.732 | 1 | 1.675 | 0.92 | 0.81 |
| Mo2–O9 | 1.737 | 1 | 1.656 | 0.92 | 0.82 |
| Mo7–O24 | 1.742 | 1 | 1.631 | 0.92 | 0.82 |
| Mo4–O28 | 1.744 | 1 | 1.626 | 0.92 | 0.82 |
| Mo6–O7 | 1.746 | 1 | 1.615 | 0.93 | 0.82 |
| Mo2–O4 | 1.759 | 1 | 1.560 | 0.93 | 0.83 |
| Mo6–O6 | 1.765 | 1 | 1.541 | 0.94 | 0.83 |
| Mo2–O8 | 1.772 | 1 | 1.514 | 0.94 | 0.83 |
| Mo6–O13 | 1.774 | 1 | 1.506 | 0.94 | 0.83 |
| Mo4–O27 | 1.788 | 1 | 1.389 | 0.95 | 0.84 |
| Mo7–O23 | 1.796 | 1 | 1.353 | 0.95 | 0.84 |
| Mo2–O3 | 1.799 | 1 | 1.339 | 0.95 | 0.85 |
| Mo6–O20 | 1.802 | 1 | 1.359 | 0.96 | 0.85 |
| Mo5–O25 | 1.804 | 1 | 1.361 | 0.96 | 0.85 |
| Mo1–O10 | 1.806 | 1 | 1.343 | 0.96 | 0.85 |
| Mo3–O21 | 1.815 | 1 | 1.316 | 0.96 | 0.85 |
| Mo5–O16 | 1.815 | 1 | 1.321 | 0.96 | 0.85 |
| Mo3–O14 | 1.816 | 1 | 1.325 | 0.96 | 0.85 |
| Mo1–O1 | 1.823 | 1 | 1.285 | 0.97 | 0.86 |
| Mo7–O22 | 1.827 | 1 | 1.298 | 0.97 | 0.86 |
| Mo4–O12 | 1.887 | 1 | 1.124 | 1.00 | 0.89 |
| Sn1–O20 | 2.008 | 1 | 0.740 | 1.02 | 0.98 |
| Sn1–O1 | 2.024 | 1 | 0.715 | 1.03 | 0.99 |
| Sn2–O3 | 2.024 | 1 | 0.701 | 1.03 | 0.99 |
| Sn2–O23 | 2.024 | 1 | 0.704 | 1.03 | 0.99 |
| Sn2–O22 | 2.031 | 1 | 0.709 | 1.04 | 1.00 |
| Sn2–O25 | 2.037 | 1 | 0.691 | 1.04 | 1.00 |
| Sn1–O27 | 2.040 | 1 | 0.676 | 1.04 | 1.00 |
| Sn1–O14 | 2.045 | 1 | 0.680 | 1.04 | 1.00 |
| Sn2–O10 | 2.045 | 1 | 0.678 | 1.04 | 1.00 |
| Sn2–O16 | 2.047 | 1 | 0.677 | 1.04 | 1.00 |
| Sn1–O12 | 2.048 | 1 | 0.691 | 1.04 | 1.00 |
| Sn1–O21 | 2.050 | 1 | 0.667 | 1.05 | 1.00 |
| Sr1–O15 | 2.430 | 1 | 0.265 | 1.29 | 1.14 |
| Sr1–O9 | 2.468 | 1 | 0.249 | 1.28 | 1.18 |
| Sr2–O7 | 2.482 | 1 | 0.239 | 1.29 | 1.19 |
| Sr1–O6 | 2.484 | 1 | 0.241 | 1.29 | 1.19 |
| Sr2–O4 | 2.487 | 1 | 0.238 | 1.29 | 1.19 |
| Sr1–O24 | 2.491 | 1 | 0.232 | 1.30 | 1.20 |
| Sr1–O8 | 2.499 | 1 | 0.230 | 1.30 | 1.20 |
| Sr3–O17 | 2.513 | 1 | 0.219 | 1.31 | 1.21 |
| Sr2–O8 | 2.522 | 1 | 0.221 | 1.31 | 1.21 |
| Sr3–O2 | 2.527 | 1 | 0.210 | 1.31 | 1.21 |
| Sr2–O13 | 2.540 | 1 | 0.209 | 1.32 | 1.22 |
| Sr2–O28 | 2.557 | 1 | 0.199 | 1.33 | 1.23 |
| Sr1–O13 | 2.559 | 1 | 0.202 | 1.33 | 1.23 |
| Sr3–O18 | 2.566 | 1 | 0.192 | 1.33 | 1.23 |
| Sr3–O5 | 2.570 | 1 | 0.191 | 1.34 | 1.23 |
| Sr3–O19 | 2.600 | 1 | 0.179 | 1.35 | 1.25 |
| Sr3–O26 | 2.651 | 1 | 0.157 | 1.38 | 1.27 |
| Sr2–O12 | 2.727 | 1 | 0.140 | 1.42 | 1.31 |
| Sr3–O11 | 2.762 | 1 | 0.119 | 1.44 | 1.33 |

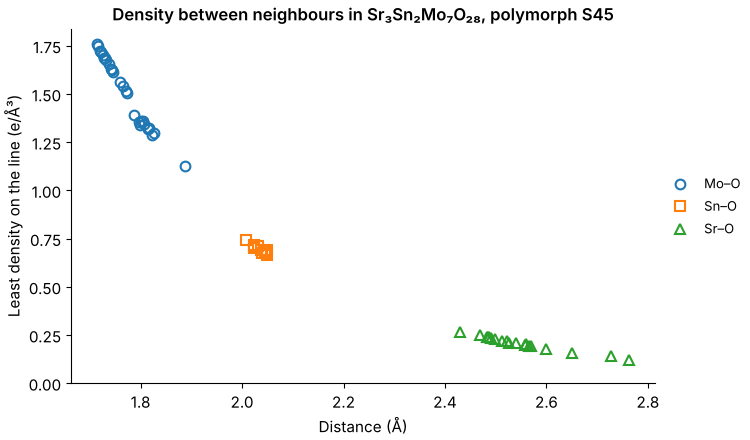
The least electron density on the straight line between each pair of neighbours, against their distance.

This is the density in e/Å³ along the densest contact of each pair of elements, against the share of the way from the first atom to the second.

| Share | Mo–O, 1.72 Å | Sn–O, 2.01 Å | Sr–O, 2.43 Å |
| --- | --- | --- | --- |
| 0.15 | 77.2 | 34 | 19.3 |
| 0.20 | 19.9 | 22.2 | 5.47 |
| 0.25 | 9.03 | 12.5 | 3.11 |
| 0.30 | 6.21 | 6.03 | 1.97 |
| 0.35 | 4.39 | 2.85 | 1.16 |
| 0.40 | 3.04 | 1.47 | 0.662 |
| 0.45 | 2.21 | 0.913 | 0.392 |
| 0.50 | 1.82 | 0.746 | 0.278 |
| 0.55 | 1.77 | 0.788 | 0.276 |
| 0.60 | 2 | 0.991 | 0.371 |
| 0.65 | 2.48 | 1.39 | 0.595 |
| 0.70 | 3.26 | 2.03 | 1.03 |
| 0.75 | 4.35 | 3.04 | 1.84 |
| 0.80 | 5.71 | 4.46 | 3.23 |
| 0.85 | 7.65 | 6.26 | 5.33 |

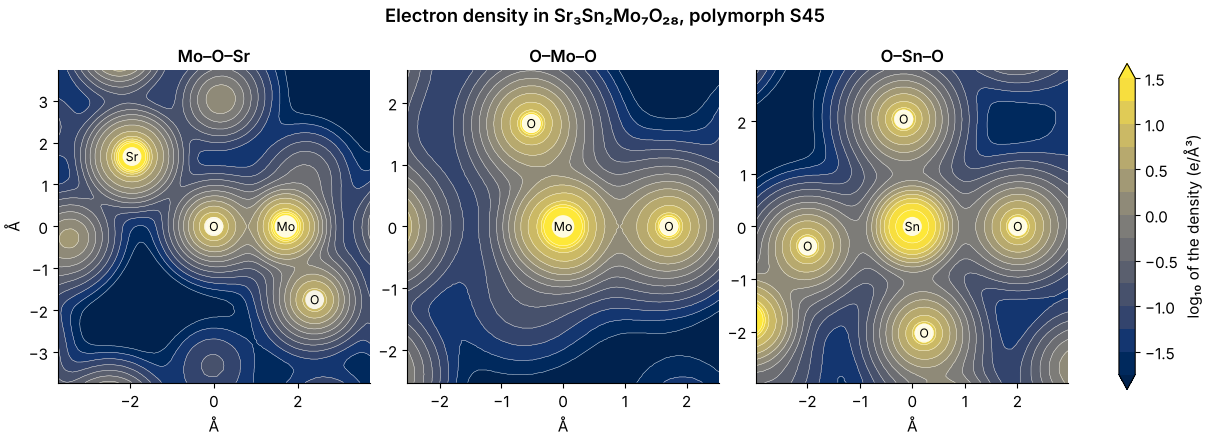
The density of all electrons in planes through Mo–O–Sr, O–Mo–O and O–Sn–O, with contours a quarter of a decade apart. Atoms within 0.35 Å of a plane are labelled.

The electron localisation function, ELF, is near 1 where electrons pair, 0.5 in a uniform gas, and near 0 between closed shells. It was found from the smooth valence orbitals on a grid of 42×42×90 points, so it is only qualitative near a nucleus, and means nothing inside the cores. These are its values along the same lines.

| Share | Mo–O | Sn–O | Sr–O |
| --- | --- | --- | --- |
| 0.25 | 0.74 | 0.04 | 0.88 |
| 0.30 | 0.75 | 0.10 | 0.88 |
| 0.35 | 0.69 | 0.18 | 0.83 |
| 0.40 | 0.58 | 0.23 | 0.62 |
| 0.45 | 0.45 | 0.24 | 0.26 |
| 0.50 | 0.38 | 0.28 | 0.09 |
| 0.55 | 0.45 | 0.41 | 0.11 |
| 0.60 | 0.61 | 0.62 | 0.33 |
| 0.65 | 0.73 | 0.79 | 0.67 |
| 0.70 | 0.77 | 0.83 | 0.83 |
| 0.75 | 0.74 | 0.81 | 0.87 |

| Pair | Mean ELF where the density is least |
| --- | --- |
| Mo–O | 0.37 |
| Sn–O | 0.28 |
| Sr–O | 0.06 |

Its maxima above 0.6 that lie over 0.45 Å from every nucleus mark bonding pairs, lone pairs, or the closed outer shell of an anion or a cation. One this close to a heavy atom can lie inside its core. In a void with almost no density the function is unreliable. Those over 0.5 Å beyond the nearest atom's covalent radius aren't listed. This is the highest beside each site.

| Nearest site | ELF | Fractional position | Distance (Å) | Next nearest | Its distance (Å) |
| --- | --- | --- | --- | --- | --- |
| Sr2 | 0.90 | 0.452 0.119 0.956 | 0.72 | O7 | 2.09 |
| Sr3 | 0.90 | 0.714 0.000 0.533 | 0.70 | O19 | 2.13 |
| Sr1 | 0.90 | 0.833 0.762 0.056 | 0.67 | O6 | 2.17 |
| O19 | 0.88 | 0.738 0.000 0.644 | 0.58 | Sr3 | 2.05 |
| O11 | 0.88 | 0.262 0.048 0.556 | 0.63 | O17 | 2.31 |
| O18 | 0.87 | 0.500 0.762 0.600 | 0.58 | Sr3 | 2.07 |
| O2 | 0.87 | 0.833 0.786 0.489 | 0.61 | Sr3 | 1.97 |
| O17 | 0.87 | 0.452 0.905 0.444 | 0.60 | Sr3 | 1.97 |
| O26 | 0.87 | 0.714 0.262 0.544 | 0.63 | Sr3 | 2.07 |
| O15 | 0.87 | 0.643 0.786 0.211 | 0.59 | Sr1 | 1.92 |
| Mo6 | 0.87 | 0.833 0.333 0.989 | 0.54 | O6 | 1.67 |
| O5 | 0.87 | 0.833 0.048 0.400 | 0.63 | Sr3 | 2.16 |
| O9 | 0.87 | 0.071 0.738 0.978 | 0.60 | Sr1 | 2.19 |
| O22 | 0.87 | 0.929 0.524 0.222 | 0.61 | Mo7 | 2.19 |
| Mo7 | 0.87 | 0.786 0.310 0.233 | 0.56 | O22 | 1.65 |
| Mo5 | 0.87 | 0.333 0.905 0.267 | 0.56 | O15 | 1.62 |
| Mo2 | 0.87 | 0.452 0.571 0.033 | 0.56 | O4 | 1.63 |
| Mo1 | 0.87 | 0.048 0.500 0.511 | 0.59 | O1 | 1.65 |
| Mo3 | 0.87 | 0.119 0.976 0.700 | 0.55 | O11 | 1.58 |
| O25 | 0.87 | 0.119 0.714 0.333 | 0.58 | Mo5 | 2.11 |
| Mo4 | 0.87 | 0.524 0.548 0.722 | 0.58 | O18 | 1.63 |
| O12 | 0.87 | 0.381 0.333 0.800 | 0.58 | Sr2 | 2.15 |
| O7 | 0.87 | 0.238 0.190 0.022 | 0.60 | Sr2 | 2.14 |
| O20 | 0.87 | 0.905 0.548 0.900 | 0.61 | Mo6 | 2.10 |
| O10 | 0.87 | 0.190 0.286 0.422 | 0.61 | Mo1 | 2.13 |
| O24 | 0.87 | 0.881 0.024 0.167 | 0.56 | Sr1 | 2.03 |
| O14 | 0.87 | 0.976 0.143 0.811 | 0.63 | Mo3 | 2.11 |
| O28 | 0.87 | 0.429 0.881 0.833 | 0.56 | Sr2 | 2.06 |
| O16 | 0.87 | 0.238 0.143 0.211 | 0.64 | Mo5 | 2.16 |
| O1 | 0.87 | 0.190 0.476 0.600 | 0.61 | Mo1 | 2.07 |
| O21 | 0.86 | 0.214 0.714 0.744 | 0.63 | Mo4 | 1.99 |
| O6 | 0.86 | 0.738 0.476 0.122 | 0.58 | Mo6 | 2.30 |
| O4 | 0.86 | 0.500 0.381 0.922 | 0.56 | Sr2 | 1.96 |
| O8 | 0.86 | 0.595 0.833 0.033 | 0.60 | Sr1 | 1.93 |
| O13 | 0.86 | 0.690 0.095 0.989 | 0.61 | Sr2 | 2.08 |
| O23 | 0.86 | 0.524 0.405 0.322 | 0.60 | Mo7 | 1.99 |
| O27 | 0.86 | 0.762 0.452 0.711 | 0.58 | Mo4 | 1.93 |
| O3 | 0.85 | 0.381 0.429 0.133 | 0.61 | Mo2 | 1.97 |

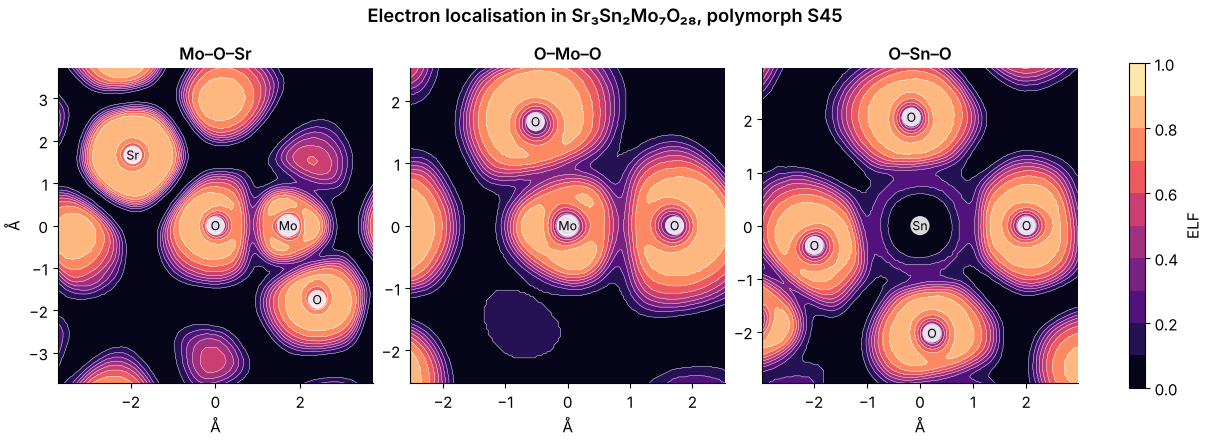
The electron localisation function of the valence electrons in planes through Mo–O–Sr, O–Mo–O and O–Sn–O. Atoms within 0.35 Å of a plane are labelled, and values inside their cores mean nothing. Any specks or ragged edges where the density is low are numerical noise.

VASP averages an electron's electrostatic energy in the smooth density over a small sphere round each nucleus. Between atoms of one element, a lower energy tends to bind the core electrons more tightly. It isn't a core level, which also feels exchange and correlation, and the true shape of the atom's own shells inside its sphere. So calculated core levels can split by more or less. These are VASP's values in eV, with the atoms in order of atomic number.

```
 average (electrostatic) potential at core
       1-121.6959       2-121.4722       3-121.6224       4-121.2035       5-121.5839
       6-121.1698       7-121.2814       8-121.2648       9-121.3726      10-121.6477
      11-121.7676      12-121.6066      13-121.2020      14-122.0214      15-121.5955
      16-121.6910      17-121.4618      18-121.6484      19-121.7853      20-121.6556
      21-122.1344      22-121.6650      23-121.8337      24-121.4055      25-121.7258
      26-121.4251      27-121.9087      28-121.4689      29 -61.3269      30 -61.8708
      31 -61.7926      32-112.2364      33-112.1202      34-112.4756      35-112.4843
      36-112.2458      37-112.1221      38-112.3813      39 -83.6778      40 -83.5556
```

| Site | Energy at the core (eV) | Below the element's mean (eV) | Madelung potential of the Bader charges (V) | Of the nominal charges (V) |
| --- | --- | --- | --- | --- |
| Sr1 | -61.327 | -0.34 | -15.97 | -22.67 |
| Sr2 | -61.871 | +0.21 | -15.41 | -21.50 |
| Sr3 | -61.793 | +0.13 | -16.12 | -25.99 |
| Sn1 | -83.678 | +0.06 | -26.19 | -40.54 |
| Sn2 | -83.556 | -0.06 | -26.94 | -42.01 |
| Mo1 | -112.236 | -0.06 | -27.97 | -59.59 |
| Mo2 | -112.120 | -0.17 | -28.29 | -58.04 |
| Mo3 | -112.476 | +0.18 | -27.18 | -58.05 |
| Mo4 | -112.484 | +0.19 | -28.07 | -58.52 |
| Mo5 | -112.246 | -0.05 | -28.00 | -59.07 |
| Mo6 | -112.122 | -0.17 | -28.30 | -58.27 |
| Mo7 | -112.381 | +0.09 | -28.28 | -58.71 |
| O1 | -121.696 | +0.11 | +15.55 | +29.12 |
| O2 | -121.472 | -0.11 | +11.90 | +23.81 |
| O3 | -121.622 | +0.04 | +15.21 | +29.60 |
| O4 | -121.204 | -0.38 | +13.55 | +29.06 |
| O5 | -121.584 | 0.00 | +11.97 | +24.77 |
| O6 | -121.170 | -0.41 | +13.46 | +28.90 |
| O7 | -121.281 | -0.30 | +12.57 | +26.43 |
| O8 | -121.265 | -0.32 | +13.56 | +25.57 |
| O9 | -121.373 | -0.21 | +12.55 | +26.57 |
| O10 | -121.648 | +0.06 | +14.79 | +27.73 |
| O11 | -121.768 | +0.18 | +11.61 | +24.52 |
| O12 | -121.607 | +0.02 | +15.75 | +28.03 |
| O13 | -121.202 | -0.38 | +13.29 | +25.21 |
| O14 | -122.021 | +0.44 | +15.64 | +29.56 |
| O15 | -121.596 | +0.01 | +12.41 | +26.16 |
| O16 | -121.691 | +0.11 | +15.26 | +29.66 |
| O17 | -121.462 | -0.12 | +11.90 | +23.62 |
| O18 | -121.648 | +0.07 | +11.77 | +24.53 |
| O19 | -121.785 | +0.20 | +12.82 | +25.73 |
| O20 | -121.656 | +0.07 | +14.79 | +29.22 |
| O21 | -122.134 | +0.55 | +16.12 | +31.53 |
| O22 | -121.665 | +0.08 | +14.77 | +27.85 |
| O23 | -121.834 | +0.25 | +15.28 | +29.24 |
| O24 | -121.406 | -0.18 | +12.87 | +27.43 |
| O25 | -121.726 | +0.14 | +14.70 | +28.07 |
| O26 | -121.425 | -0.16 | +12.10 | +24.45 |
| O27 | -121.909 | +0.33 | +15.49 | +30.13 |
| O28 | -121.469 | -0.11 | +12.87 | +26.98 |

The Madelung potentials are Ewald sums over point charges at the other nuclei. A higher one binds electrons more tightly, but it leaves out the atom's own charge and the shapes of its neighbours, so it need not follow small shifts. Their energy, E = ½ Σ qV, is -14.49 eV per atom with the Bader charges and -55.74 with the nominal ones.

## Thermal expansion and heat capacity of polymorph S45

The phonons here are calculated in the learned interatomic potential that was used for the structure search.

A harmonic crystal doesn't expand. A real one does because its frequencies change with strain, so that straining it can lower the phonons' free energy at the cost of some elastic energy. Two routes are taken. The first expands to first order about the static structure, which gives every direction. The second finds the least of the free energy over several volumes, which also gives the bulk modulus against temperature, but it keeps the static shape of the cell at each volume. Neither includes the change of frequency that the phonons' own amplitudes bring.

### Polymorph S45

The structure (P1, 40 atoms) was taken from DFT and relaxed again in the learned potential, since phonons need a structure at rest in the forces that are used. Its volume went from 16.477 to 16.583 Å³ per atom, a change of 0.6%, and the furthest that an atom moved within the cell was 0.102 Å. The conventional cell is then a = 6.790, b = 6.882 and c = 14.615 Å, with α = 84.5°, β = 79.9° and γ = 81.5°.

The force constants come from moving each of the 40 atoms of the primitive cell by ±0.02 Å along three axes, in a supercell of 2440 atoms whose shortest repeat is 36.7 Å. On a mesh of 10×10×4 wave vectors, which avoids Γ, the frequencies reach 30.34 THz and average 11.34 THz. As interpolated, the lowest is imaginary, at 0.10i THz, and the 0.01% of the modes that are imaginary or under 0.1 THz are left out of every sum.

The softest interpolated modes were calculated again in supercells that hold their wave vectors, which are given in the conventional cell's reciprocal axes.

| q | Atoms in the supercell | Lowest mode as interpolated (THz) | Calculated directly (THz) |
| --- | --- | --- | --- |
| (−1/27, 1/27, −1/9) | 1080 | 0.18i | 0.19 |
| (1/8, 0, 0) | 320 | 0.23i | 0.28 |

The mesh's modes are spread as follows, per atom of the crystal. Each mode is divided among the elements by their shares of its kinetic energy.

| Frequency (THz) | All | O | Sr | Mo | Sn |
| --- | --- | --- | --- | --- | --- |
| 0.00 to 1.01 | 0.0461 | 0.0172 | 0.0067 | 0.0178 | 0.0044 |
| 1.01 to 2.02 | 0.2050 | 0.0830 | 0.0346 | 0.0733 | 0.0141 |
| 2.02 to 3.03 | 0.2384 | 0.1028 | 0.0420 | 0.0796 | 0.0139 |
| 3.03 to 4.05 | 0.2315 | 0.1087 | 0.0493 | 0.0594 | 0.0141 |
| 4.05 to 5.06 | 0.2227 | 0.1181 | 0.0470 | 0.0428 | 0.0149 |
| 5.06 to 6.07 | 0.2024 | 0.1228 | 0.0291 | 0.0289 | 0.0216 |
| 6.07 to 7.08 | 0.1291 | 0.0876 | 0.0104 | 0.0136 | 0.0175 |
| 7.08 to 8.09 | 0.0850 | 0.0591 | 0.0010 | 0.0165 | 0.0084 |
| 8.09 to 9.10 | 0.1855 | 0.1487 | 0.0011 | 0.0260 | 0.0097 |
| 9.10 to 10.12 | 0.2213 | 0.1906 | 0.0013 | 0.0228 | 0.0066 |
| 10.12 to 11.13 | 0.2269 | 0.2011 | 0.0013 | 0.0209 | 0.0036 |
| 11.13 to 12.14 | 0.1349 | 0.1183 | 0.0007 | 0.0116 | 0.0043 |
| 12.14 to 13.15 | 0.0559 | 0.0462 | 0.0001 | 0.0060 | 0.0036 |
| 13.15 to 14.16 | 0.0651 | 0.0505 | 0.0001 | 0.0064 | 0.0082 |
| 14.16 to 15.17 | 0.0500 | 0.0426 | 0.0001 | 0.0031 | 0.0042 |
| 19.22 to 20.23 | 0.0094 | 0.0078 | 0.0000 | 0.0016 | 0.0000 |
| 20.23 to 21.24 | 0.0156 | 0.0131 | 0.0000 | 0.0025 | 0.0000 |
| 21.24 to 22.25 | 0.0024 | 0.0019 | 0.0000 | 0.0005 | 0.0000 |
| 22.25 to 23.27 | 0.0390 | 0.0319 | 0.0000 | 0.0070 | 0.0000 |
| 23.27 to 24.28 | 0.0466 | 0.0385 | 0.0000 | 0.0081 | 0.0000 |
| 24.28 to 25.29 | 0.0878 | 0.0732 | 0.0000 | 0.0144 | 0.0001 |
| 25.29 to 26.30 | 0.1061 | 0.0876 | 0.0000 | 0.0184 | 0.0001 |
| 26.30 to 27.31 | 0.0899 | 0.0738 | 0.0000 | 0.0160 | 0.0001 |
| 27.31 to 28.32 | 0.0848 | 0.0736 | 0.0000 | 0.0110 | 0.0001 |
| 28.32 to 29.34 | 0.1349 | 0.1251 | 0.0000 | 0.0094 | 0.0003 |
| 29.34 to 30.35 | 0.0836 | 0.0761 | 0.0000 | 0.0073 | 0.0002 |

#### Heat capacity and entropy

With x = hν/kT, a mode adds k·x²eˣ/(eˣ − 1)² to the heat capacity, k[x/(eˣ − 1) − ln(1 − e⁻ˣ)] to the entropy, and hν/2 + kT ln(1 − e⁻ˣ) to the free energy. These are averaged over the mesh, and given per atom. The mean square frequency is 211.46 THz², which corresponds to a Debye temperature of (h/k)·√(5⟨ν²⟩/3) = 901 K.

| T (K) | Free energy (meV) | Energy (meV) | Entropy (k) | Cv (k) | Cv (J/(g K)) |
| --- | --- | --- | --- | --- | --- |
| 0 | 70.33 | 70.33 | 0.0000 | 0.0000 | 0.0000 |
| 30 | 70.22 | 70.58 | 0.1405 | 0.2786 | 0.0572 |
| 40 | 70.05 | 70.88 | 0.2407 | 0.4247 | 0.0872 |
| 50 | 69.80 | 71.31 | 0.3508 | 0.5657 | 0.1161 |
| 75 | 68.73 | 72.88 | 0.6422 | 0.8857 | 0.1818 |
| 100 | 67.03 | 75.09 | 0.9357 | 1.1604 | 0.2382 |
| 125 | 64.71 | 77.85 | 1.2200 | 1.3884 | 0.2851 |
| 150 | 61.78 | 81.05 | 1.4902 | 1.5746 | 0.3233 |
| 200 | 54.28 | 88.48 | 1.9843 | 1.8586 | 0.3816 |
| 250 | 44.76 | 96.96 | 2.4228 | 2.0698 | 0.4249 |
| 300 | 33.47 | 106.25 | 2.8153 | 2.2347 | 0.4588 |
| 350 | 20.56 | 116.17 | 3.1700 | 2.3654 | 0.4856 |
| 400 | 6.19 | 126.59 | 3.4929 | 2.4693 | 0.5070 |
| 450 | −9.50 | 137.42 | 3.7887 | 2.5522 | 0.5240 |
| 500 | −26.42 | 148.56 | 4.0612 | 2.6187 | 0.5376 |
| 600 | −63.57 | 171.58 | 4.5479 | 2.7163 | 0.5577 |
| 700 | −104.62 | 195.29 | 4.9718 | 2.7821 | 0.5712 |
| 800 | −149.11 | 219.47 | 5.3465 | 2.8281 | 0.5806 |
| 900 | −196.65 | 243.99 | 5.6816 | 2.8613 | 0.5874 |
| 1000 | −246.94 | 268.76 | 5.9844 | 2.8859 | 0.5925 |

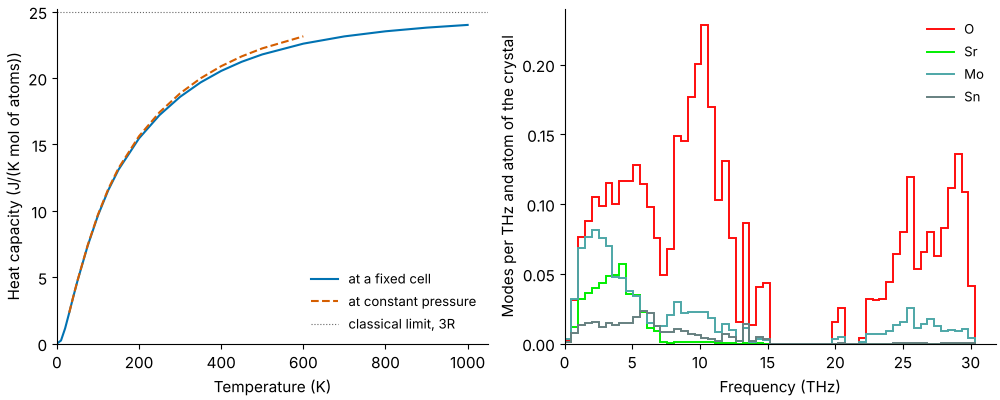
The lattice's heat capacity in S45 (left), and the density of the phonons from which it comes, divided among the elements by their shares of each mode's kinetic energy (right). The curve at constant pressure ends before the strain from warming passes 1.7% in the mean or 3% in one direction.

#### Stiffness

The cell was strained by ±0.6% in each of the six Voigt directions, with shears as engineering strains, and its atoms were relaxed each time. x, y and z are the Cartesian axes in which the conventional cell's unit vectors are a = (1.000, 0.000, 0.000), b = (0.148, 0.989, 0.000), c = (0.175, 0.070, 0.982). Stresses are in GPa, and positive in tension.

| Strain | xx | yy | zz | yz | xz | xy | Energy (meV/atom) | Largest shift (Å) |
| --- | --- | --- | --- | --- | --- | --- | --- | --- |
| +xx | 0.446 | 0.109 | 0.101 | 0.060 | −0.027 | 0.096 | 0.138 | 0.029 |
| −xx | −0.415 | −0.099 | −0.131 | −0.048 | 0.034 | −0.110 | 0.131 | 0.031 |
| +yy | 0.112 | 0.581 | 0.119 | −0.008 | −0.001 | 0.111 | 0.183 | 0.027 |
| −yy | −0.111 | −0.579 | −0.131 | 0.011 | 0.001 | −0.115 | 0.180 | 0.029 |
| +zz | 0.106 | 0.123 | 0.280 | 0.030 | −0.011 | 0.044 | 0.091 | 0.040 |
| −zz | −0.106 | −0.123 | −0.304 | −0.025 | 0.017 | −0.047 | 0.097 | 0.040 |
| +yz | 0.061 | −0.008 | 0.021 | 0.090 | 0.022 | 0.003 | 0.030 | 0.019 |
| −yz | −0.059 | 0.009 | −0.023 | −0.088 | −0.022 | −0.005 | 0.028 | 0.019 |
| +xz | −0.028 | −0.001 | −0.018 | 0.022 | 0.108 | 0.017 | 0.036 | 0.021 |
| −xz | 0.027 | 0.000 | 0.014 | −0.022 | −0.109 | −0.016 | 0.036 | 0.020 |
| +xy | 0.098 | 0.114 | 0.044 | 0.005 | 0.017 | 0.097 | 0.032 | 0.033 |
| −xy | −0.098 | −0.112 | −0.044 | −0.003 | −0.017 | −0.096 | 0.032 | 0.033 |

Each column of the stiffness is the difference between two such stresses over 0.012. So C₁₁ = (0.446 − (−0.415))/0.012 = 71.7 GPa. Making the matrix symmetric and giving it the relaxed structure's symmetry changes no entry by more than 0.8 GPa.

| C (GPa) | xx | yy | zz | yz | xz | xy |
| --- | --- | --- | --- | --- | --- | --- |
| xx | 71.7 | 18.0 | 18.5 | 9.5 | −4.9 | 16.7 |
| yy | 18.0 | 96.6 | 20.7 | −1.5 | −0.2 | 18.8 |
| zz | 18.5 | 20.7 | 48.7 | 4.1 | −2.5 | 7.5 |
| yz | 9.5 | −1.5 | 4.1 | 14.8 | 3.7 | 0.7 |
| xz | −4.9 | −0.2 | −2.5 | 3.7 | 18.1 | 2.8 |
| xy | 16.7 | 18.8 | 7.5 | 0.7 | 2.8 | 16.1 |

Its least eigenvalue is 6.6 GPa, so it resists every strain. Its inverse is the compliance S, and one over the sum of S's upper left nine entries is the static bulk modulus under even pressure, 20.0 GPa.

#### Grüneisen parameters

The force constants were calculated again in each of the twelve strained cells. A mode with eigenvector e and angular frequency ω then has γᵢ = −⟨e|∂D/∂εᵢ|e⟩/(2ω²) = −∂ln ω/∂εᵢ, where D is the dynamical matrix, and its volume parameter is the mean of γ along x, y and z. The optical modes at Γ are these. Modes within 0.005 THz share their mean. No separate long-range electric term is added to the phonons, so the splitting of longitudinal from transverse optical modes is missing at Γ and rough near it.

| Mode | THz | Mostly | γ xx | γ yy | γ zz | γ volume |
| --- | --- | --- | --- | --- | --- | --- |
| 4 | 0.98 | O 39% | −2.87 | −2.18 | −3.37 | −2.81 |
| 5 | 1.21 | Mo 37% | 1.95 | −0.45 | 0.40 | 0.64 |
| 6 | 1.32 | O 49% | −3.27 | −1.10 | 2.03 | −0.78 |
| 7 | 1.50 | O 40% | −3.15 | −2.83 | 0.12 | −1.95 |
| 8 | 1.52 | O 38% | −0.96 | −0.79 | 0.31 | −0.48 |
| 9 | 1.67 | O 39% | 2.41 | 1.15 | 0.41 | 1.32 |
| 10 | 1.85 | Sr 41% | −1.96 | −6.27 | 1.30 | −2.31 |
| 11 | 1.91 | O 52% | −1.27 | −3.36 | −1.92 | −2.18 |
| 12 | 2.11 | O 51% | 1.44 | −1.15 | −0.09 | 0.07 |
| 13 | 2.24 | O 44% | 0.73 | −0.30 | 0.55 | 0.33 |
| 14 | 2.36 | O 48% | 0.01 | 1.22 | 0.63 | 0.62 |
| 15 | 2.42 | O 49% | 0.73 | −0.09 | 0.12 | 0.25 |
| 16 | 2.51 | Mo 41% | −0.94 | −0.74 | 0.25 | −0.48 |
| 17 | 2.56 | O 40% | 0.60 | −0.58 | −0.79 | −0.26 |
| 18 | 2.63 | O 42% | 0.58 | 0.28 | −0.67 | 0.06 |
| 19 | 2.84 | O 44% | 0.67 | 0.09 | 0.20 | 0.32 |
| 20 | 2.90 | O 42% | 1.05 | 0.09 | 1.06 | 0.74 |
| 21 | 3.06 | O 41% | 1.54 | 0.02 | 0.30 | 0.62 |
| 22 | 3.09 | O 50% | 1.10 | 1.05 | 0.82 | 0.99 |
| 23 | 3.26 | O 49% | 0.14 | 0.82 | 0.04 | 0.33 |
| 24 | 3.37 | O 47% | 1.02 | 0.11 | 0.97 | 0.70 |
| 25 | 3.48 | Sr 36% | 0.53 | 1.27 | 0.34 | 0.71 |
| 26 | 3.60 | O 38% | 0.83 | 1.14 | 0.79 | 0.92 |
| 27 | 3.65 | O 49% | 1.22 | 0.95 | 1.09 | 1.09 |
| 28 | 3.75 | O 54% | 1.18 | 1.31 | 0.26 | 0.92 |
| 29 | 3.81 | O 43% | 0.86 | 0.41 | 0.20 | 0.49 |
| 30 | 4.11 | O 48% | 0.06 | 0.48 | 0.41 | 0.32 |
| 31 | 4.15 | O 56% | 0.69 | 0.55 | 0.67 | 0.64 |
| 32 | 4.19 | O 59% | 0.40 | 0.10 | −0.27 | 0.08 |
| 33 | 4.30 | O 55% | 0.77 | −0.13 | 0.01 | 0.21 |
| 34 | 4.51 | O 41% | −0.53 | −0.68 | 0.28 | −0.31 |
| 35 | 4.58 | O 61% | 0.94 | 0.20 | 0.61 | 0.58 |
| 36 | 4.68 | O 52% | 0.37 | −0.09 | 0.87 | 0.38 |
| 37 | 4.91 | O 68% | 1.18 | 0.49 | 0.58 | 0.75 |
| 38 | 5.02 | O 75% | 0.35 | 0.82 | 0.28 | 0.48 |
| 39 | 5.10 | O 60% | 0.60 | 0.47 | 0.19 | 0.42 |
| 40 | 5.21 | O 55% | 0.94 | 0.41 | 0.50 | 0.62 |
| 41 | 5.34 | O 62% | 0.32 | 0.08 | 1.31 | 0.57 |
| 42 | 5.49 | O 54% | 0.76 | 1.02 | 0.81 | 0.87 |
| 43 | 5.56 | O 54% | 1.02 | 1.88 | 0.68 | 1.19 |
| 44 | 5.71 | O 82% | −0.23 | 0.17 | 0.08 | 0.00 |
| 45 | 5.73 | O 57% | 0.43 | 0.28 | 1.07 | 0.59 |
| 46 | 5.90 | O 74% | 1.52 | 0.94 | 0.26 | 0.90 |
| 47 | 6.02 | O 63% | 0.77 | 0.84 | 1.02 | 0.88 |
| 48 | 6.18 | O 68% | 0.86 | 0.98 | 1.03 | 0.96 |
| 49 | 6.53 | O 69% | −0.54 | −1.08 | 0.15 | −0.49 |
| 50 | 6.69 | O 74% | 0.78 | 0.38 | −0.10 | 0.35 |
| 51 | 6.81 | O 67% | 0.74 | 0.34 | 1.54 | 0.87 |
| 52 | 7.37 | O 81% | −0.12 | 0.14 | −0.08 | −0.02 |
| 53 | 7.78 | O 80% | −0.27 | −0.95 | −0.38 | −0.53 |
| 54 | 7.87 | O 83% | −0.75 | −0.60 | −0.21 | −0.52 |
| 55 | 8.09 | O 79% | −0.36 | −0.22 | 0.02 | −0.19 |
| 56 | 8.21 | O 79% | −0.34 | −0.18 | 0.46 | −0.02 |
| 57 | 8.28 | O 87% | −0.66 | −0.71 | 0.20 | −0.39 |
| 58 | 8.41 | O 75% | −0.03 | −0.43 | −0.18 | −0.22 |
| 59 | 8.46 | O 75% | 0.25 | −0.76 | 0.08 | −0.14 |
| 60 | 8.67 | O 71% | 0.32 | −0.46 | 0.21 | 0.03 |
| 61 | 8.78 | O 77% | 0.02 | −0.59 | 0.31 | −0.08 |
| 62 | 9.03 | O 82% | −0.35 | −0.25 | 0.25 | −0.12 |
| 63 | 9.12 | O 79% | −0.18 | −0.06 | 0.03 | −0.07 |
| 64 | 9.24 | O 87% | 0.02 | −0.03 | 0.23 | 0.07 |
| 65 | 9.40 | O 85% | 0.09 | 0.33 | −0.06 | 0.12 |
| 66 | 9.54 | O 86% | −0.54 | −0.26 | 0.36 | −0.15 |
| 67 | 9.63 | O 84% | −0.07 | 0.28 | −0.15 | 0.02 |
| 68 | 9.81 | O 85% | 0.00 | 0.27 | −0.10 | 0.06 |
| 69 | 9.92 | O 88% | 0.38 | 0.18 | 0.15 | 0.24 |
| 70 | 9.95 | O 91% | −0.06 | −0.10 | 0.41 | 0.08 |
| 71 | 10.08 | O 88% | 0.25 | 0.35 | 0.11 | 0.24 |
| 72 | 10.19 | O 85% | 0.11 | 0.33 | 0.25 | 0.23 |
| 73 | 10.41 | O 88% | 0.06 | −0.06 | 0.33 | 0.11 |
| 74 | 10.51 | O 91% | 0.13 | 0.11 | 0.21 | 0.15 |
| 75 | 10.52 | O 85% | 0.06 | 0.14 | −0.11 | 0.03 |
| 76 | 10.67 | O 88% | 0.87 | 0.54 | 0.56 | 0.65 |
| 77 | 10.75 | O 89% | 0.78 | 0.43 | 0.18 | 0.46 |
| 78 | 10.86 | O 90% | 0.19 | −0.03 | 0.29 | 0.15 |
| 79 | 11.07 | O 79% | 0.60 | 0.34 | 0.47 | 0.47 |
| 80 | 11.11 | O 86% | 0.54 | 0.37 | 0.51 | 0.48 |
| 81 | 11.46 | O 93% | 0.19 | 0.09 | 0.76 | 0.34 |
| 82 | 11.53 | O 88% | 0.26 | 0.07 | 0.72 | 0.35 |
| 83 | 11.66 | O 86% | 0.45 | 0.43 | 0.91 | 0.60 |
| 84 | 11.96 | O 82% | 0.62 | 0.59 | 0.84 | 0.68 |
| 85 | 12.29 | O 82% | 1.06 | 2.39 | 0.45 | 1.30 |
| 86 | 12.38 | O 83% | 0.81 | 2.21 | 0.66 | 1.22 |
| 87 | 12.53 | O 85% | 0.58 | 1.02 | 1.32 | 0.97 |
| 88 | 12.84 | O 80% | 0.27 | 2.51 | −0.21 | 0.86 |
| 89 | 13.24 | O 85% | −0.05 | 2.42 | 0.20 | 0.86 |
| 90 | 13.53 | O 72% | 0.22 | 0.82 | 1.75 | 0.93 |
| 91 | 14.19 | O 82% | 2.80 | 0.44 | 0.58 | 1.27 |
| 92 | 14.91 | O 88% | 2.33 | 0.43 | 0.80 | 1.19 |
| 93 | 20.21 | O 84% | 0.03 | −0.21 | 0.01 | −0.06 |
| 94 | 23.13 | O 83% | 0.03 | −0.28 | −0.14 | −0.13 |
| 95 | 23.64 | O 84% | −0.17 | 0.46 | 0.11 | 0.13 |
| 96 | 23.96 | O 83% | 0.25 | 0.57 | 0.24 | 0.35 |
| 97 | 24.18 | O 83% | 0.25 | 0.24 | 0.15 | 0.21 |
| 98 | 24.23 | O 82% | 0.08 | 0.45 | 0.38 | 0.31 |
| 99 | 24.41 | O 82% | −0.03 | 0.66 | 0.04 | 0.22 |
| 100 | 25.16 | O 84% | 0.23 | 0.28 | 0.20 | 0.24 |
| 101 | 25.24 | O 83% | 0.10 | 0.56 | 0.21 | 0.29 |
| 102 | 25.45 | O 81% | 0.29 | 0.37 | 0.02 | 0.23 |
| 103 | 25.52 | O 83% | 0.50 | 0.36 | 0.30 | 0.38 |
| 104 | 25.81 | O 83% | 0.34 | 0.37 | 0.31 | 0.34 |
| 105 | 26.19 | O 81% | −0.07 | 0.17 | −0.13 | −0.01 |
| 106 | 26.48 | O 82% | 0.02 | 0.20 | 0.08 | 0.10 |
| 107 | 26.90 | O 82% | 0.22 | 0.37 | −0.03 | 0.19 |
| 108 | 27.14 | O 81% | 0.03 | 0.14 | 0.07 | 0.08 |
| 109 | 27.22 | O 82% | 0.17 | 0.30 | 0.03 | 0.17 |
| 110 | 27.55 | O 82% | 0.15 | 0.19 | −0.01 | 0.11 |
| 111 | 27.84 | O 92% | 0.08 | 0.20 | 0.00 | 0.09 |
| 112 | 28.33 | O 93% | 0.06 | 0.11 | −0.02 | 0.05 |
| 113 | 28.64 | O 94% | 0.19 | 0.27 | 0.03 | 0.16 |
| 114 | 28.73 | O 93% | 0.12 | 0.05 | −0.01 | 0.05 |
| 115 | 28.95 | O 95% | 0.13 | 0.10 | 0.06 | 0.10 |
| 116 | 28.95 | O 95% | 0.13 | 0.10 | 0.06 | 0.10 |
| 117 | 29.11 | O 95% | 0.16 | 0.13 | 0.07 | 0.12 |
| 118 | 29.34 | O 91% | 0.21 | 0.20 | 0.35 | 0.25 |
| 119 | 29.56 | O 91% | 0.16 | 0.15 | 0.16 | 0.15 |
| 120 | 29.82 | O 90% | 0.18 | 0.23 | 0.21 | 0.21 |

Over the whole mesh, with the branches numbered by frequency at each wave vector:

| Branch | Range (THz) | Mean γ | Its standard deviation | Heat capacity at 300 K (k) | Mostly |
| --- | --- | --- | --- | --- | --- |
| 1 | 0.10i to 0.97 | −6.72 | 4.66 | 0.989 | O 39% |
| 2 | 0.24 to 1.14 | −3.31 | 1.88 | 0.998 | O 39% |
| 3 | 0.41 to 1.30 | −2.14 | 1.26 | 0.997 | O 39% |
| 4 | 0.84 to 1.41 | −1.80 | 1.10 | 0.997 | O 39% |
| 5 | 0.97 to 1.55 | −1.70 | 1.08 | 0.996 | O 40% |
| 6 | 1.24 to 1.64 | −1.47 | 1.10 | 0.995 | O 41% |
| 7 | 1.35 to 1.81 | −0.96 | 0.87 | 0.995 | O 41% |
| 8 | 1.45 to 1.93 | −0.48 | 0.70 | 0.994 | O 41% |
| 9 | 1.58 to 2.05 | −0.35 | 0.63 | 0.993 | O 40% |
| 10 | 1.80 to 2.19 | −0.40 | 0.63 | 0.992 | O 41% |
| 11 | 1.89 to 2.27 | −0.12 | 0.59 | 0.991 | O 42% |
| 12 | 2.06 to 2.36 | −0.02 | 0.46 | 0.990 | O 43% |
| 13 | 2.16 to 2.43 | 0.22 | 0.47 | 0.989 | O 44% |
| 14 | 2.25 to 2.53 | 0.15 | 0.39 | 0.988 | O 45% |
| 15 | 2.35 to 2.65 | 0.11 | 0.34 | 0.987 | O 46% |
| 16 | 2.45 to 2.71 | 0.23 | 0.29 | 0.986 | O 43% |
| 17 | 2.52 to 2.82 | 0.29 | 0.33 | 0.985 | O 43% |
| 18 | 2.66 to 2.88 | 0.31 | 0.28 | 0.984 | O 41% |
| 19 | 2.80 to 3.03 | 0.30 | 0.29 | 0.982 | O 43% |
| 20 | 2.90 to 3.14 | 0.38 | 0.25 | 0.981 | O 44% |
| 21 | 3.02 to 3.23 | 0.39 | 0.36 | 0.979 | O 45% |
| 22 | 3.09 to 3.32 | 0.46 | 0.27 | 0.978 | O 48% |
| 23 | 3.23 to 3.48 | 0.46 | 0.23 | 0.977 | O 46% |
| 24 | 3.32 to 3.54 | 0.56 | 0.24 | 0.975 | O 48% |
| 25 | 3.43 to 3.67 | 0.47 | 0.30 | 0.974 | O 46% |
| 26 | 3.50 to 3.80 | 0.57 | 0.30 | 0.972 | O 46% |
| 27 | 3.64 to 3.89 | 0.65 | 0.28 | 0.970 | O 48% |
| 28 | 3.71 to 4.02 | 0.53 | 0.24 | 0.969 | O 49% |
| 29 | 3.80 to 4.11 | 0.42 | 0.27 | 0.967 | O 48% |
| 30 | 4.00 to 4.21 | 0.27 | 0.28 | 0.965 | O 49% |
| 31 | 4.13 to 4.32 | 0.27 | 0.25 | 0.963 | O 49% |
| 32 | 4.23 to 4.41 | 0.28 | 0.26 | 0.961 | O 51% |
| 33 | 4.31 to 4.52 | 0.27 | 0.34 | 0.959 | O 51% |
| 34 | 4.42 to 4.67 | 0.32 | 0.32 | 0.957 | O 50% |
| 35 | 4.57 to 4.82 | 0.45 | 0.25 | 0.955 | O 55% |
| 36 | 4.68 to 4.88 | 0.31 | 0.24 | 0.953 | O 59% |
| 37 | 4.81 to 5.03 | 0.46 | 0.24 | 0.950 | O 60% |
| 38 | 4.91 to 5.14 | 0.60 | 0.21 | 0.948 | O 56% |
| 39 | 5.07 to 5.27 | 0.68 | 0.20 | 0.945 | O 58% |
| 40 | 5.16 to 5.36 | 0.70 | 0.23 | 0.943 | O 57% |
| 41 | 5.31 to 5.48 | 0.68 | 0.24 | 0.940 | O 60% |
| 42 | 5.43 to 5.63 | 0.67 | 0.25 | 0.938 | O 61% |
| 43 | 5.51 to 5.73 | 0.68 | 0.22 | 0.936 | O 61% |
| 44 | 5.60 to 5.87 | 0.70 | 0.18 | 0.933 | O 60% |
| 45 | 5.71 to 5.97 | 0.60 | 0.20 | 0.931 | O 63% |
| 46 | 5.83 to 6.25 | 0.64 | 0.15 | 0.927 | O 66% |
| 47 | 6.01 to 6.39 | 0.59 | 0.22 | 0.922 | O 66% |
| 48 | 6.17 to 6.53 | 0.47 | 0.31 | 0.918 | O 69% |
| 49 | 6.46 to 6.63 | 0.19 | 0.21 | 0.913 | O 67% |
| 50 | 6.52 to 6.82 | 0.12 | 0.22 | 0.911 | O 66% |
| 51 | 6.68 to 6.91 | 0.53 | 0.22 | 0.907 | O 72% |
| 52 | 7.07 to 7.48 | −0.09 | 0.08 | 0.895 | O 73% |
| 53 | 7.36 to 7.87 | −0.07 | 0.29 | 0.885 | O 66% |
| 54 | 7.68 to 8.04 | −0.12 | 0.19 | 0.877 | O 69% |
| 55 | 7.99 to 8.21 | −0.17 | 0.11 | 0.871 | O 74% |
| 56 | 8.17 to 8.35 | −0.17 | 0.14 | 0.867 | O 77% |
| 57 | 8.27 to 8.48 | −0.19 | 0.08 | 0.863 | O 79% |
| 58 | 8.35 to 8.62 | −0.19 | 0.08 | 0.859 | O 79% |
| 59 | 8.49 to 8.82 | −0.07 | 0.06 | 0.855 | O 82% |
| 60 | 8.61 to 8.92 | −0.03 | 0.08 | 0.851 | O 83% |
| 61 | 8.70 to 9.03 | −0.10 | 0.10 | 0.847 | O 81% |
| 62 | 9.02 to 9.17 | −0.06 | 0.08 | 0.841 | O 83% |
| 63 | 9.08 to 9.25 | −0.05 | 0.06 | 0.839 | O 85% |
| 64 | 9.20 to 9.35 | 0.01 | 0.07 | 0.835 | O 86% |
| 65 | 9.32 to 9.53 | 0.05 | 0.07 | 0.831 | O 85% |
| 66 | 9.38 to 9.69 | 0.02 | 0.09 | 0.827 | O 85% |
| 67 | 9.51 to 9.82 | 0.11 | 0.07 | 0.822 | O 85% |
| 68 | 9.71 to 9.91 | 0.09 | 0.05 | 0.818 | O 86% |
| 69 | 9.81 to 10.01 | 0.13 | 0.06 | 0.814 | O 88% |
| 70 | 9.92 to 10.09 | 0.12 | 0.06 | 0.811 | O 89% |
| 71 | 9.98 to 10.19 | 0.16 | 0.07 | 0.808 | O 88% |
| 72 | 10.15 to 10.36 | 0.13 | 0.09 | 0.804 | O 90% |
| 73 | 10.24 to 10.40 | 0.13 | 0.07 | 0.801 | O 89% |
| 74 | 10.30 to 10.50 | 0.16 | 0.08 | 0.798 | O 89% |
| 75 | 10.37 to 10.54 | 0.23 | 0.06 | 0.796 | O 89% |
| 76 | 10.47 to 10.68 | 0.38 | 0.09 | 0.792 | O 89% |
| 77 | 10.60 to 10.78 | 0.41 | 0.08 | 0.788 | O 89% |
| 78 | 10.77 to 10.97 | 0.38 | 0.09 | 0.782 | O 89% |
| 79 | 10.87 to 11.08 | 0.44 | 0.05 | 0.779 | O 87% |
| 80 | 10.97 to 11.24 | 0.48 | 0.03 | 0.774 | O 85% |
| 81 | 11.27 to 11.53 | 0.31 | 0.11 | 0.763 | O 93% |
| 82 | 11.44 to 11.56 | 0.50 | 0.13 | 0.759 | O 91% |
| 83 | 11.57 to 11.78 | 0.78 | 0.14 | 0.754 | O 86% |
| 84 | 11.69 to 12.02 | 0.81 | 0.16 | 0.747 | O 87% |
| 85 | 11.85 to 12.35 | 1.02 | 0.17 | 0.740 | O 84% |
| 86 | 11.96 to 12.51 | 0.96 | 0.26 | 0.735 | O 83% |
| 87 | 12.54 to 12.63 | 0.88 | 0.07 | 0.721 | O 85% |
| 88 | 12.88 to 13.47 | 0.95 | 0.06 | 0.698 | O 78% |
| 89 | 13.25 to 13.53 | 0.92 | 0.04 | 0.691 | O 78% |
| 90 | 13.46 to 13.74 | 0.90 | 0.03 | 0.684 | O 78% |
| 91 | 14.19 to 14.44 | 1.18 | 0.04 | 0.657 | O 83% |
| 92 | 14.91 to 15.07 | 1.19 | 0.01 | 0.633 | O 88% |
| 93 | 19.96 to 20.59 | 0.00 | 0.03 | 0.444 | O 83% |
| 94 | 22.04 to 23.30 | 0.12 | 0.09 | 0.370 | O 82% |
| 95 | 22.43 to 23.75 | 0.19 | 0.08 | 0.358 | O 82% |
| 96 | 23.51 to 24.13 | 0.25 | 0.05 | 0.337 | O 83% |
| 97 | 24.09 to 24.61 | 0.30 | 0.08 | 0.323 | O 82% |
| 98 | 24.25 to 24.94 | 0.20 | 0.06 | 0.315 | O 83% |
| 99 | 24.45 to 25.06 | 0.18 | 0.05 | 0.308 | O 84% |
| 100 | 25.01 to 25.36 | 0.20 | 0.04 | 0.300 | O 84% |
| 101 | 25.26 to 25.46 | 0.27 | 0.03 | 0.295 | O 83% |
| 102 | 25.46 to 25.64 | 0.27 | 0.04 | 0.290 | O 83% |
| 103 | 25.54 to 25.88 | 0.15 | 0.09 | 0.286 | O 82% |
| 104 | 25.77 to 26.26 | 0.19 | 0.04 | 0.278 | O 83% |
| 105 | 26.10 to 26.49 | 0.19 | 0.04 | 0.271 | O 82% |
| 106 | 26.48 to 26.89 | 0.14 | 0.04 | 0.262 | O 82% |
| 107 | 26.80 to 27.10 | 0.16 | 0.04 | 0.256 | O 82% |
| 108 | 27.09 to 27.40 | 0.17 | 0.03 | 0.250 | O 82% |
| 109 | 27.23 to 27.74 | 0.12 | 0.02 | 0.244 | O 83% |
| 110 | 27.57 to 27.94 | 0.11 | 0.02 | 0.237 | O 86% |
| 111 | 27.85 to 28.18 | 0.09 | 0.02 | 0.231 | O 91% |
| 112 | 28.23 to 28.51 | 0.07 | 0.02 | 0.225 | O 92% |
| 113 | 28.53 to 28.74 | 0.06 | 0.03 | 0.220 | O 92% |
| 114 | 28.70 to 28.90 | 0.08 | 0.02 | 0.216 | O 93% |
| 115 | 28.91 to 29.01 | 0.11 | 0.01 | 0.213 | O 95% |
| 116 | 28.98 to 29.14 | 0.12 | 0.01 | 0.211 | O 94% |
| 117 | 29.12 to 29.46 | 0.13 | 0.02 | 0.206 | O 90% |
| 118 | 29.36 to 29.79 | 0.19 | 0.03 | 0.201 | O 92% |
| 119 | 29.55 to 29.86 | 0.18 | 0.03 | 0.198 | O 91% |
| 120 | 29.79 to 30.34 | 0.26 | 0.03 | 0.192 | O 90% |

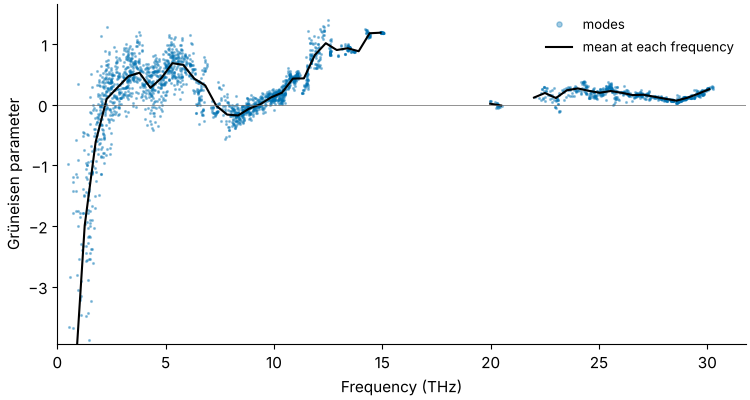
The volume Grüneisen parameters of 2,500 modes of S45 picked at random from the mesh, of which 21 lie outside the plot. A positive one softens as the crystal swells. Modes with a negative one hold 26.4% of the heat capacity at 300 K.

#### Expansion to first order

Warming at a fixed cell builds up a thermal pressure, positive in compression, whose slope with temperature is Σ c·γᵢ/V over the modes, where c is a mode's heat capacity. Letting the cell yield turns that into α = S·Σ c·γ/V. At 300 K, Cv = 2.2347 k per atom and V = 16.583 Å³ per atom, so Cv/V = 1.8606 MPa/K.

| Direction | γ, weighted by heat capacity | Thermal pressure's slope (MPa/K) | α (10⁻⁶/K) |
| --- | --- | --- | --- |
| xx | 0.083 | 0.154 | −13.47 |
| yy | −0.081 | −0.151 | −15.70 |
| zz | 0.231 | 0.430 | 8.90 |
| yz | −0.274 | −0.510 | −21.96 |
| xz | −0.344 | −0.640 | −44.72 |
| xy | 0.318 | 0.591 | 73.51 |

The first three add up to a volume coefficient of −20.3×10⁻⁶/K, and the shears are engineering strains. The tensor's principal values are −52.5, −8.2, 40.4×10⁻⁶/K. Zero-point motion alone swells the static cell by 0.29% in volume. The heat capacity at constant pressure adds T·V·α·C·α, which is 0.0315 k per atom at 300 K.

| T (K) | γ = αBV/Cv | α along a (10⁻⁶/K) | along b | along c | α volume | Volume over the static one (%) | Cp (J/(K mol of atoms)) |
| --- | --- | --- | --- | --- | --- | --- | --- |
| 30 | −1.921 | −11.69 | −4.10 | −5.44 | −22.28 | 0.254 | 2.323 |
| 40 | −1.411 | −13.21 | −4.87 | −5.63 | −24.94 | 0.231 | 3.544 |
| 50 | −1.112 | −14.00 | −5.30 | −5.50 | −26.17 | 0.205 | 4.724 |
| 75 | −0.729 | −14.77 | −5.79 | −4.72 | −26.87 | 0.138 | 7.407 |
| 100 | −0.546 | −14.91 | −5.93 | −3.84 | −26.36 | 0.072 | 9.714 |
| 125 | −0.440 | −14.78 | −5.91 | −3.02 | −25.42 | 0.007 | 11.635 |
| 150 | −0.372 | −14.55 | −5.79 | −2.32 | −24.39 | −0.055 | 13.208 |
| 200 | −0.292 | −14.06 | −5.48 | −1.30 | −22.56 | −0.173 | 15.618 |
| 250 | −0.246 | −13.69 | −5.16 | −0.63 | −21.21 | −0.282 | 17.422 |
| 300 | −0.218 | −13.44 | −4.88 | −0.20 | −20.26 | −0.385 | 18.842 |
| 350 | −0.199 | −13.26 | −4.65 | 0.09 | −19.58 | −0.485 | 19.978 |
| 400 | −0.186 | −13.14 | −4.46 | 0.30 | −19.08 | −0.581 | 20.890 |
| 450 | −0.176 | −13.05 | −4.31 | 0.45 | −18.70 | −0.676 | 21.627 |
| 500 | −0.169 | −12.98 | −4.18 | 0.56 | −18.42 | −0.769 | 22.228 |
| 600 | −0.159 | −12.89 | −4.00 | 0.72 | −18.02 | −0.951 | 23.135 |

Under 30 K the mesh is too coarse for the few modes that count. By 700 K the strain from warming has passed 1.7% in the mean or 3% in one direction, and a theory of first order gives no value.

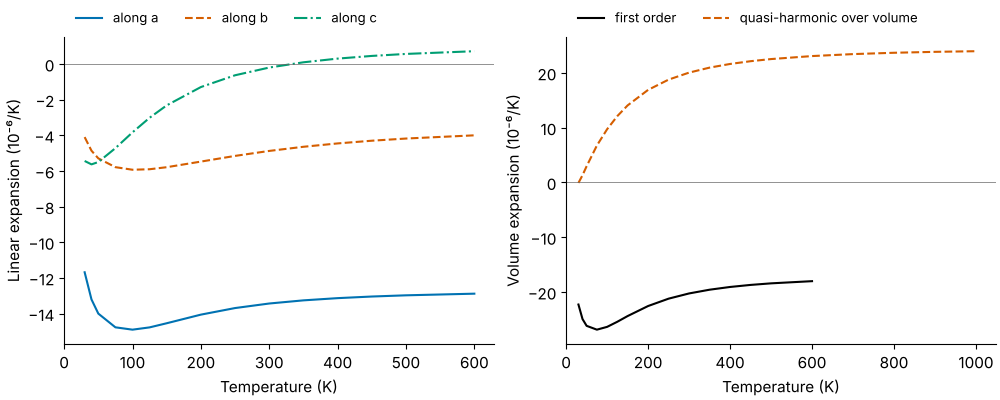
The coefficients of thermal expansion of S45, along the conventional cell's axes to first order (left) and of its volume (right). The first-order curves end before the strain from warming passes 1.7% in the mean or 3% in one direction. The quasi-harmonic curve ends where its least free energy leaves the volumes in the fit, or at 1,000 K.

#### The quasi-harmonic approximation over volume

At each of these volumes the cell's shape and the atoms were relaxed in the static potential, and the phonons were calculated again. Energies are in meV per atom, the static one being measured from the static minimum.

| Change (%) | Volume (Å³/atom) | Static energy | Static pressure (GPa) | Lowest mode (THz) | Mean (THz) | Phonons' free energy at 0 K | 300 K | 600 K | 900 K | In the fit |
| --- | --- | --- | --- | --- | --- | --- | --- | --- | --- | --- |
| −3.5 | 16.002 | 0.87 | 0.406 | 0.44i | 11.365 | 70.51 | 33.80 | −62.87 | −195.56 | no |
| −2.0 | 16.251 | 0.35 | 0.299 | 0.58i | 11.357 | 70.46 | 33.90 | −62.53 | −194.93 | no |
| −1.0 | 16.417 | 0.10 | 0.183 | 0.17i | 11.350 | 70.41 | 33.52 | −63.49 | −196.54 | no |
| 0.0 | 16.583 | 0.00 | 0.000 | 0.08i | 11.337 | 70.33 | 33.46 | −63.58 | −196.67 | yes |
| 1.0 | 16.749 | 0.11 | −0.211 | 0.07i | 11.314 | 70.19 | 33.16 | −64.12 | −197.47 | yes |
| 2.0 | 16.915 | 0.44 | −0.430 | 0.06i | 11.296 | 70.08 | 33.05 | −64.28 | −197.70 | yes |
| 3.5 | 17.163 | 1.37 | −0.763 | 0.09 | 11.265 | 69.88 | 32.73 | −64.85 | −198.52 | yes |
| 5.0 | 17.412 | 2.78 | −1.054 | 0.02 | 11.233 | 69.68 | 32.36 | −65.50 | −199.48 | yes |
| 7.0 | 17.744 | 5.32 | −1.373 | 0.03 | 11.195 | 69.45 | 31.89 | −66.35 | −200.73 | yes |
| 9.5 | 18.158 | 9.29 | −1.706 | 0.08i | 11.157 | 69.21 | 31.56 | −66.91 | −201.52 | yes |

Modes that are imaginary or under 0.1 THz are left out of the sums, and take their entropy with them. So the fit uses the longest run of volumes round the static one in which a real lowest mode keeps a third of its frequency, the share that is left out changes by under 0.05%, the cell relaxed, and the results lie on smooth curves.

The static energy is fitted by a third-order Birch–Murnaghan curve, which gives the calculated pressures within 0.05 GPa, and the phonons' free energy by a parabola, which misses it at 300 K by at most 0.084 meV per atom. Their sum F is least at the equilibrium volume. There B = V·∂²F/∂V², α = (∂s/∂V)/B with s the entropy, and Cp = Cv + T·V·B·α².

| T (K) | Volume (Å³/atom) | B (GPa) | α volume (10⁻⁶/K) | The same to first order | Cp (J/(K mol of atoms)) |
| --- | --- | --- | --- | --- | --- |
| 0 | 16.6975 | 25.8 | 0.0 | 0.0 | 0.000 |
| 50 | 16.6979 | 25.8 | 3.0 | −26.2 | 4.719 |
| 75 | 16.6998 | 25.7 | 6.7 | −26.9 | 7.384 |
| 100 | 16.7030 | 25.7 | 9.7 | −26.4 | 9.670 |
| 125 | 16.7077 | 25.7 | 12.1 | −25.4 | 11.569 |
| 150 | 16.7132 | 25.7 | 14.1 | −24.4 | 13.120 |
| 200 | 16.7262 | 25.6 | 16.9 | −22.6 | 15.487 |
| 250 | 16.7412 | 25.5 | 18.8 | −21.2 | 17.249 |
| 300 | 16.7573 | 25.4 | 20.0 | −20.3 | 18.628 |
| 350 | 16.7747 | 25.3 | 21.0 | −19.6 | 19.721 |
| 400 | 16.7924 | 25.2 | 21.6 | −19.1 | 20.593 |
| 450 | 16.8109 | 25.1 | 22.1 | −18.7 | 21.289 |
| 500 | 16.8298 | 25.0 | 22.5 | −18.4 | 21.849 |
| 600 | 16.8680 | 24.8 | 23.1 | −18.0 | 22.675 |
| 700 | 16.9074 | 24.6 | 23.4 | none | 23.237 |
| 800 | 16.9472 | 24.4 | 23.7 | none | 23.634 |
| 900 | 16.9877 | 24.2 | 23.8 | none | 23.924 |
| 1000 | 17.0283 | 24.0 | 23.9 | none | 24.143 |

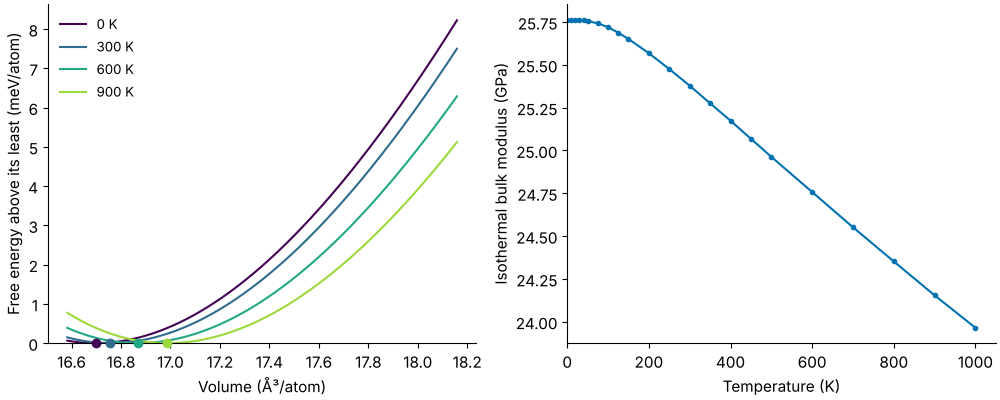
The fitted quasi-harmonic free energy of S45 against volume, each curve measured from its own lowest value, with a dot on each minimum that lies inside the range (left). The bulk modulus is the curvature at the minimum (right).

#### Error bars

The first-order calculation was repeated with a supercell of 1040 atoms, a mesh of 8×8×4 and strains of ±1.0%. Its lowest mode is 0.49i THz. At 300 K the two runs give the following.

| Run | α along a (10⁻⁶/K) | along b | along c | α volume | γ = αBV/Cv | Static B (GPa) | Cp (J/(K mol of atoms)) | Entropy (J/(K mol of atoms)) |
| --- | --- | --- | --- | --- | --- | --- | --- | --- |
| Main | −13.44 | −4.88 | −0.20 | −20.26 | −0.22 | 20.01 | 18.84 | 23.41 |
| Repeated | −9.72 | 2.63 | −5.49 | −13.11 | −0.14 | 19.94 | 18.78 | 23.42 |

The fit over volume was repeated without an outer volume.

| Fit | B (GPa) | α volume (10⁻⁶/K) |
| --- | --- | --- |
| All volumes | 25.38 | 20.04 |
| Without the largest | 22.61 | 18.20 |

| Value | Source | Arithmetic | Change |
| --- | --- | --- | --- |
| Volume expansion, first order (10⁻⁶/K) | supercell, mesh and strain | −13.11 − −20.26 | 7.15 |
| Volume expansion, first order (10⁻⁶/K) | the two theories | 20.04 − −20.26 | 40.30 |
| Volume expansion, quasi-harmonic over volume (10⁻⁶/K) | the two theories | −20.26 − 20.04 | −40.30 |
| Volume expansion, quasi-harmonic over volume (10⁻⁶/K) | the fit's range | 18.20 − 20.04 | −1.84 |
| Grüneisen parameter, αBV/Cv | supercell, mesh and strain | −0.14 − −0.22 | 0.08 |
| Grüneisen parameter, αBV/Cv | the two theories | 40.30 × 0.0108, which is BV/Cv in 10⁶ K | 0.44 |
| Cp (J/(K mol of atoms)) | supercell, mesh and strain | 18.78 − 18.84 | −0.06 |
| Cp (J/(K mol of atoms)) | the expansion's bar | 2 × 40.93/101.04 × 0.26, which is Cp − Cv; 101.04 is the sum of the principal expansions without their signs | 0.21 |
| Vibrational entropy (J/(K mol of atoms)) | supercell, mesh and strain | 23.42 − 23.41 | 0.01 |
| Static bulk modulus (GPa) | supercell, mesh and strain | 19.94 − 20.01 | −0.07 |
| Bulk modulus, quasi-harmonic over volume (GPa) | the fit's range | 22.61 − 25.38 | −2.77 |

A value's bar is the root of the sum of the squares of its changes, and at least one in the last place that is printed.

### The polymorph's values

| At 300 K | Value | Error bar | The bar covers |
| --- | --- | --- | --- |
| Volume expansion, first order (10⁻⁶/K) | −20.3 | ±40.9 | supercell, mesh and strain; the two theories |
| Volume expansion, quasi-harmonic over volume (10⁻⁶/K) | 20.0 | ±40.3 | the two theories; the fit's range |
| Grüneisen parameter, αBV/Cv | −0.22 | ±0.45 | supercell, mesh and strain; the two theories |
| Cp (J/(K mol of atoms)) | 18.84 | ±0.22 | supercell, mesh and strain; the expansion's bar |
| Vibrational entropy (J/(K mol of atoms)) | 23.41 | ±0.01 | supercell, mesh and strain |
| Static bulk modulus (GPa) | 20.0 | ±0.1 | supercell, mesh and strain |
| Bulk modulus, quasi-harmonic over volume (GPa) | 25.4 | ±2.8 | the fit's range |
| Cp (J/(g K)) | 0.465 | ±0.005 | supercell, mesh and strain; the expansion's bar |
| Debye temperature of the hot limit, from the mean square frequency (K) | 901 | not calculated | nothing |

The linear expansion of S45 at 300 K, to first order and in 10⁻⁶/K, is:

| Run | Along a | Along b | Along c | Least principal value | Middle | Greatest |
| --- | --- | --- | --- | --- | --- | --- |
| Main | −13.4 | −4.9 | −0.2 | −52.5 | −8.2 | 40.4 |
| Repeated with other settings | −9.7 | 2.6 | −5.5 | −45.6 | −3.6 | 36.1 |

As a test, six supercells were drawn from the harmonic phonons' own distribution of displacements, with zero-point motion. This is the rms force that the harmonic constants miss in them, as a share of the whole, at the first of 100, 300 and 600 K where it passes 40%. The test's supercell is smaller than the phonons', and has harmonic constants of its own. A large share need not shift an element's mean frequency much.

| T (K) | All atoms of S45 | O | Sr | Mo | Sn |
| --- | --- | --- | --- | --- | --- |
| 600 | 46% | 51% | 55% | 38% | 36% |

No bar covers anharmonicity beyond the quasi-harmonic level or the functional's error. Even at 100 K the two routes give −26.4 and 9.7 × 10⁻⁶/K for S45, so their difference may be partly numerical. With the force constants interpolated between the supercell's own wave vectors, S45 has imaginary modes down to 0.23i THz, which are left out of any sum that meets them. At q = (1/8, 0, 0) in the conventional cell's reciprocal axes, interpolation gives 0.23i THz, and a supercell that holds that wave vector gives 0.28 THz. So that mode is an artefact of the interpolation. In S45 46% of the rms force at 600 K isn't harmonic, so its values at that temperature and above are rough. No separate long-range electric term is added to the phonons, so the splitting of longitudinal from transverse optical modes is missing at Γ and rough near it. Values above room temperature assume that the phase survives.



## Thermal conductivity of the lattice of polymorph S45

The phonons here are calculated in the learned interatomic potential that was used for the structure search.

Phonons carry heat in two ways. Each mode travels as a particle until it is scattered, which gives κ = Σ c·v·v·τ/V from its heat capacity c, group velocity v and lifetime τ. Where branches lie closer together than their widths, heat also passes between them like a wave. That second part, the coherence, comes from the terms of the Green–Kubo formula that join two different branches at one wave vector, each weighted by a Lorentzian of their difference in frequency with the sum of their widths. It is negligible in simple crystals, but its share grows with temperature, and it can dominate in large or soft cells. Both need the modes' widths, and so the cubic part of the energy.

### Polymorph S45

The structure (40 atoms in the primitive cell) is at rest in the potential, and its harmonic constants come from a supercell of 2440 atoms.

#### How anharmonic it is

Six supercells were drawn at each temperature from the harmonic phonons' own distribution of displacements, with zero-point motion and without modes under 0.3 THz. The measure is the rms of the force that the harmonic constants miss, over the rms of the whole force. The test's supercell is smaller than the phonons', and has harmonic constants of its own. Perturbation theory is taken here to be rough where that passes 0.4.

| T (K) | All atoms | O | Sr | Mo | Sn |
| --- | --- | --- | --- | --- | --- |
| 100 | 0.170 | 0.173 | 0.235 | 0.162 | 0.208 |
| 300 | 0.310 | 0.345 | 0.363 | 0.263 | 0.283 |
| 600 | 0.460 | 0.509 | 0.547 | 0.384 | 0.362 |

#### Third-order force constants

Each atom of the primitive cell was moved by ±0.03 Å along each axis, together with each atom within 5.67 Å of it, in a supercell of 160 atoms. That took 68,472 supercells. From the force F on a third atom, Φ = −[F(+,+) − F(+,−) − F(−,+) + F(−,−)]/(4h²), where h is the step. The constants were kept for the 44,392 ordered sets of three atoms, the first in the primitive cell, that all lie within that range of one another. They should not depend on the order of the three, and averaging over the orders changed them by 0.38%. They should also sum to zero over any one atom, since moving the whole crystal costs nothing. The cut-off breaks that rule slightly, and restoring it changed them by 0.60%.

#### Widths

A mode decays into two others, or merges with one, at a rate given by the golden rule, and its width is that rate over 2π. The sum runs over a mesh of 108 wave vectors, of which 56 are distinct, with tetrahedra for the conservation of energy. Natural isotopes add a width that doesn't depend on temperature. Widths here are full widths in THz, and a lifetime is τ = 1/(2π × width). These are the optical modes at Γ. The rule fails for a mode that is wider than its frequency, and overstates the isotopes' width in a flat branch. No separate long-range electric term is added to the phonons, so the splitting of longitudinal from transverse optical modes is missing at Γ and rough near it.

| Mode | THz | Width at 100 K | 300 K | 600 K | From isotopes | Lifetime at 300 K (ps) |
| --- | --- | --- | --- | --- | --- | --- |
| 4 | 0.98 | 0.0341 | 0.1139 | 0.2309 | 0.0001 | 1.40 |
| 5 | 1.21 | 0.0534 | 0.1742 | 0.3518 | 0.0001 | 0.913 |
| 6 | 1.32 | 0.0888 | 0.2937 | 0.5946 | 0.0001 | 0.542 |
| 7 | 1.50 | 0.0670 | 0.2181 | 0.4408 | 0.0002 | 0.729 |
| 8 | 1.52 | 0.0672 | 0.2201 | 0.4453 | 0.0001 | 0.723 |
| 9 | 1.67 | 0.0543 | 0.1776 | 0.3591 | 0.0001 | 0.896 |
| 10 | 1.85 | 0.0849 | 0.2707 | 0.5459 | 0.0002 | 0.587 |
| 11 | 1.91 | 0.1107 | 0.3635 | 0.7360 | 0.0003 | 0.438 |
| 12 | 2.11 | 0.0805 | 0.2591 | 0.5233 | 0.0003 | 0.614 |
| 13 | 2.24 | 0.1006 | 0.3197 | 0.6447 | 0.0003 | 0.497 |
| 14 | 2.36 | 0.0978 | 0.3135 | 0.6332 | 0.0003 | 0.507 |
| 15 | 2.42 | 0.0861 | 0.2738 | 0.5524 | 0.0006 | 0.580 |
| 16 | 2.51 | 0.0630 | 0.2024 | 0.4089 | 0.0008 | 0.783 |
| 17 | 2.56 | 0.1866 | 0.5761 | 1.1576 | 0.0006 | 0.276 |
| 18 | 2.63 | 0.0986 | 0.3161 | 0.6384 | 0.0004 | 0.503 |
| 19 | 2.84 | 0.0961 | 0.3080 | 0.6216 | 0.0005 | 0.516 |
| 20 | 2.90 | 0.1502 | 0.4672 | 0.9397 | 0.0004 | 0.340 |
| 21 | 3.06 | 0.1336 | 0.4184 | 0.8429 | 0.0006 | 0.380 |
| 22 | 3.09 | 0.0748 | 0.2435 | 0.4930 | 0.0006 | 0.652 |
| 23 | 3.26 | 0.0860 | 0.2749 | 0.5555 | 0.0012 | 0.576 |
| 24 | 3.37 | 0.0928 | 0.2953 | 0.5960 | 0.0011 | 0.537 |
| 25 | 3.48 | 0.0748 | 0.2420 | 0.4894 | 0.0009 | 0.655 |
| 26 | 3.60 | 0.0703 | 0.2264 | 0.4578 | 0.0010 | 0.700 |
| 27 | 3.65 | 0.0928 | 0.2975 | 0.6018 | 0.0006 | 0.534 |
| 28 | 3.75 | 0.1108 | 0.3458 | 0.6970 | 0.0006 | 0.459 |
| 29 | 3.81 | 0.1160 | 0.3574 | 0.7197 | 0.0012 | 0.444 |
| 30 | 4.11 | 0.0882 | 0.2845 | 0.5760 | 0.0010 | 0.557 |
| 31 | 4.15 | 0.1325 | 0.4197 | 0.8486 | 0.0007 | 0.379 |
| 32 | 4.19 | 0.1281 | 0.4026 | 0.8123 | 0.0006 | 0.395 |
| 33 | 4.30 | 0.1258 | 0.4017 | 0.8127 | 0.0006 | 0.396 |
| 34 | 4.51 | 0.1205 | 0.3862 | 0.7820 | 0.0007 | 0.411 |
| 35 | 4.58 | 0.1186 | 0.3771 | 0.7625 | 0.0004 | 0.422 |
| 36 | 4.68 | 0.0747 | 0.2398 | 0.4857 | 0.0009 | 0.661 |
| 37 | 4.91 | 0.1076 | 0.3417 | 0.6914 | 0.0007 | 0.465 |
| 38 | 5.02 | 0.0923 | 0.2875 | 0.5804 | 0.0007 | 0.552 |
| 39 | 5.10 | 0.0848 | 0.2695 | 0.5472 | 0.0004 | 0.590 |
| 40 | 5.21 | 0.1464 | 0.4548 | 0.9183 | 0.0004 | 0.350 |
| 41 | 5.34 | 0.1372 | 0.4296 | 0.8678 | 0.0001 | 0.370 |
| 42 | 5.49 | 0.0946 | 0.3086 | 0.6280 | 0.0026 | 0.512 |
| 43 | 5.56 | 0.1348 | 0.4132 | 0.8331 | 0.0010 | 0.384 |
| 44 | 5.71 | 0.1306 | 0.4019 | 0.8094 | 0.0005 | 0.396 |
| 45 | 5.73 | 0.1003 | 0.3180 | 0.6446 | 0.0006 | 0.500 |
| 46 | 5.90 | 0.1517 | 0.4589 | 0.9238 | 0.0008 | 0.346 |
| 47 | 6.02 | 0.1187 | 0.3697 | 0.7470 | 0.0004 | 0.430 |
| 48 | 6.18 | 0.1542 | 0.4655 | 0.9373 | 0.0004 | 0.342 |
| 49 | 6.53 | 0.2504 | 0.7533 | 1.5140 | 0.0035 | 0.210 |
| 50 | 6.69 | 0.1522 | 0.4633 | 0.9343 | 0.0009 | 0.343 |
| 51 | 6.81 | 0.1695 | 0.5090 | 1.0237 | 0.0010 | 0.312 |
| 52 | 7.37 | 0.1519 | 0.4593 | 0.9235 | 0.0017 | 0.345 |
| 53 | 7.78 | 0.1134 | 0.3578 | 0.7243 | 0.0021 | 0.442 |
| 54 | 7.87 | 0.0996 | 0.3020 | 0.6081 | 0.0010 | 0.525 |
| 55 | 8.09 | 0.1111 | 0.3266 | 0.6551 | 0.0023 | 0.484 |
| 56 | 8.21 | 0.0982 | 0.2936 | 0.5907 | 0.0016 | 0.539 |
| 57 | 8.28 | 0.1154 | 0.3520 | 0.7104 | 0.0008 | 0.451 |
| 58 | 8.41 | 0.1047 | 0.3230 | 0.6532 | 0.0048 | 0.486 |
| 59 | 8.46 | 0.1012 | 0.3146 | 0.6372 | 0.0011 | 0.504 |
| 60 | 8.67 | 0.1382 | 0.4118 | 0.8297 | 0.0021 | 0.384 |
| 61 | 8.78 | 0.1121 | 0.3437 | 0.6945 | 0.0024 | 0.460 |
| 62 | 9.03 | 0.1195 | 0.3513 | 0.7059 | 0.0000 | 0.453 |
| 63 | 9.12 | 0.0885 | 0.2615 | 0.5270 | 0.0014 | 0.605 |
| 64 | 9.24 | 0.1017 | 0.3003 | 0.6049 | 0.0021 | 0.526 |
| 65 | 9.40 | 0.1545 | 0.4376 | 0.8732 | 0.0023 | 0.362 |
| 66 | 9.54 | 0.1465 | 0.4259 | 0.8532 | 0.0016 | 0.372 |
| 67 | 9.63 | 0.1073 | 0.2985 | 0.5946 | 0.0010 | 0.531 |
| 68 | 9.81 | 0.0878 | 0.2390 | 0.4750 | 0.0035 | 0.656 |
| 69 | 9.92 | 0.0650 | 0.1779 | 0.3547 | 0.0041 | 0.874 |
| 70 | 9.95 | 0.1422 | 0.3696 | 0.7299 | 0.0031 | 0.427 |
| 71 | 10.08 | 0.1225 | 0.3466 | 0.6926 | 0.0031 | 0.455 |
| 72 | 10.19 | 0.1066 | 0.2863 | 0.5684 | 0.0008 | 0.554 |
| 73 | 10.41 | 0.0870 | 0.2288 | 0.4531 | 0.0046 | 0.682 |
| 74 | 10.51 | 0.0969 | 0.2500 | 0.4929 | 0.0021 | 0.631 |
| 75 | 10.52 | 0.1610 | 0.4303 | 0.8517 | 0.0013 | 0.369 |
| 76 | 10.67 | 0.0976 | 0.2564 | 0.5073 | 0.0017 | 0.617 |
| 77 | 10.75 | 0.1200 | 0.3147 | 0.6222 | 0.0008 | 0.504 |
| 78 | 10.86 | 0.0832 | 0.2126 | 0.4205 | 0.0044 | 0.733 |
| 79 | 11.07 | 0.1979 | 0.5083 | 1.0003 | 0.0059 | 0.310 |
| 80 | 11.11 | 0.1560 | 0.4029 | 0.7977 | 0.0032 | 0.392 |
| 81 | 11.46 | 0.1648 | 0.4084 | 0.8038 | 0.0056 | 0.384 |
| 82 | 11.53 | 0.1969 | 0.4905 | 0.9624 | 0.0143 | 0.315 |
| 83 | 11.66 | 0.1603 | 0.4222 | 0.8554 | 0.0078 | 0.370 |
| 84 | 11.96 | 0.1786 | 0.4477 | 0.8940 | 0.0132 | 0.345 |
| 85 | 12.29 | 0.1806 | 0.4851 | 0.9841 | 0.0055 | 0.324 |
| 86 | 12.38 | 0.2237 | 0.6038 | 1.2254 | 0.0029 | 0.262 |
| 87 | 12.53 | 0.2424 | 0.6722 | 1.3825 | 0.0004 | 0.237 |
| 88 | 12.84 | 0.2273 | 0.6009 | 1.2418 | 0.0000 | 0.265 |
| 89 | 13.24 | 0.1362 | 0.3346 | 0.6808 | 0.0001 | 0.476 |
| 90 | 13.53 | 0.2217 | 0.5188 | 1.0260 | 0.0282 | 0.291 |
| 91 | 14.19 | 0.1243 | 0.3248 | 0.7088 | 0.0000 | 0.490 |
| 92 | 14.91 | 0.1255 | 0.2858 | 0.5640 | 0.0000 | 0.557 |
| 93 | 20.21 | 0.1099 | 0.2195 | 0.4195 | 0.0472 | 0.597 |
| 94 | 23.13 | 0.2177 | 0.4708 | 0.9019 | 0.0188 | 0.325 |
| 95 | 23.64 | 0.2212 | 0.5220 | 1.0255 | 0.0046 | 0.302 |
| 96 | 23.96 | 0.1661 | 0.3151 | 0.5868 | 0.0188 | 0.477 |
| 97 | 24.18 | 0.1893 | 0.3562 | 0.6675 | 0.0033 | 0.443 |
| 98 | 24.23 | 0.1245 | 0.2376 | 0.4482 | 0.0312 | 0.592 |
| 99 | 24.41 | 0.1716 | 0.3240 | 0.6022 | 0.0146 | 0.470 |
| 100 | 25.16 | 0.3676 | 0.5872 | 1.0438 | 0.0139 | 0.265 |
| 101 | 25.24 | 0.2086 | 0.3844 | 0.7089 | 0.0058 | 0.408 |
| 102 | 25.45 | 0.0776 | 0.1906 | 0.3760 | 0.0050 | 0.814 |
| 103 | 25.52 | 0.0686 | 0.1788 | 0.3555 | 0.0350 | 0.744 |
| 104 | 25.81 | 0.0626 | 0.1765 | 0.3559 | 0.0024 | 0.889 |
| 105 | 26.19 | 0.0621 | 0.1488 | 0.2891 | 0.0103 | 1.000 |
| 106 | 26.48 | 0.0457 | 0.1278 | 0.2549 | 0.0000 | 1.25 |
| 107 | 26.90 | 0.0684 | 0.1456 | 0.2757 | 0.0441 | 0.839 |
| 108 | 27.14 | 0.0317 | 0.0786 | 0.1535 | 0.0645 | 1.11 |
| 109 | 27.22 | 0.0311 | 0.0899 | 0.1804 | 0.0240 | 1.40 |
| 110 | 27.55 | 0.0398 | 0.1137 | 0.2269 | 0.0403 | 1.03 |
| 111 | 27.84 | 0.0876 | 0.1748 | 0.3231 | 0.0178 | 0.826 |
| 112 | 28.33 | 0.0648 | 0.1449 | 0.2734 | 0.0163 | 0.988 |
| 113 | 28.64 | 0.1647 | 0.2932 | 0.5249 | 0.0139 | 0.518 |
| 114 | 28.73 | 0.1192 | 0.2378 | 0.4373 | 0.0056 | 0.654 |
| 115 | 28.95 | 0.0671 | 0.1370 | 0.2531 | 0.1090 | 0.647 |
| 116 | 28.95 | 0.0410 | 0.0828 | 0.1526 | 0.0648 | 1.08 |
| 117 | 29.11 | 0.0515 | 0.1141 | 0.2148 | 0.0070 | 1.31 |
| 118 | 29.34 | 0.1749 | 0.3116 | 0.5542 | 0.0066 | 0.500 |
| 119 | 29.56 | 0.0521 | 0.1076 | 0.1986 | 0.0139 | 1.31 |
| 120 | 29.82 | 0.0606 | 0.1144 | 0.2064 | 0.0323 | 1.09 |

Over the whole mesh at 300 K, with the branches numbered by frequency and the means weighted by heat capacity:

| Branch | Mean THz | Heat capacity (kJ/(m³ K)) | Mean speed (km/s) | Mean width (THz) | Particle conductivity (mW/(m K)) |
| --- | --- | --- | --- | --- | --- |
| 1 | 0.70 | 20.6 | 1.241 | 0.1696 | 38.1 |
| 2 | 0.94 | 20.6 | 0.977 | 0.1595 | 27.4 |
| 3 | 1.10 | 20.6 | 0.896 | 0.1716 | 9.9 |
| 4 | 1.26 | 20.7 | 0.749 | 0.2044 | 7.9 |
| 5 | 1.38 | 20.7 | 0.747 | 0.2177 | 5.5 |
| 6 | 1.49 | 20.7 | 0.677 | 0.2237 | 3.4 |
| 7 | 1.61 | 20.7 | 0.663 | 0.2217 | 2.9 |
| 8 | 1.72 | 20.7 | 0.713 | 0.2295 | 3.4 |
| 9 | 1.85 | 20.7 | 0.628 | 0.2457 | 2.2 |
| 10 | 1.96 | 20.6 | 0.591 | 0.2598 | 2.0 |
| 11 | 2.08 | 20.6 | 0.656 | 0.2440 | 2.5 |
| 12 | 2.19 | 20.6 | 0.519 | 0.2694 | 1.6 |
| 13 | 2.29 | 20.6 | 0.543 | 0.2975 | 1.4 |
| 14 | 2.39 | 20.6 | 0.525 | 0.3136 | 1.3 |
| 15 | 2.49 | 20.5 | 0.510 | 0.3280 | 1.2 |
| 16 | 2.58 | 20.5 | 0.495 | 0.2980 | 1.3 |
| 17 | 2.69 | 20.5 | 0.533 | 0.2930 | 1.4 |
| 18 | 2.79 | 20.5 | 0.499 | 0.3050 | 1.1 |
| 19 | 2.90 | 20.4 | 0.477 | 0.3206 | 1.0 |
| 20 | 3.03 | 20.4 | 0.527 | 0.3039 | 1.3 |
| 21 | 3.13 | 20.4 | 0.386 | 0.3215 | 0.7 |
| 22 | 3.23 | 20.4 | 0.399 | 0.3256 | 0.7 |
| 23 | 3.33 | 20.3 | 0.461 | 0.3165 | 1.0 |
| 24 | 3.44 | 20.3 | 0.396 | 0.2978 | 0.8 |
| 25 | 3.53 | 20.3 | 0.464 | 0.2969 | 1.0 |
| 26 | 3.66 | 20.2 | 0.530 | 0.3167 | 1.2 |
| 27 | 3.77 | 20.2 | 0.423 | 0.3018 | 0.8 |
| 28 | 3.88 | 20.2 | 0.439 | 0.3054 | 0.9 |
| 29 | 3.98 | 20.1 | 0.464 | 0.3410 | 0.8 |
| 30 | 4.11 | 20.1 | 0.414 | 0.3553 | 0.6 |
| 31 | 4.22 | 20.0 | 0.407 | 0.3460 | 0.7 |
| 32 | 4.33 | 20.0 | 0.374 | 0.3426 | 0.6 |
| 33 | 4.44 | 20.0 | 0.406 | 0.3619 | 0.6 |
| 34 | 4.53 | 19.9 | 0.451 | 0.3629 | 0.8 |
| 35 | 4.66 | 19.9 | 0.474 | 0.3459 | 0.9 |
| 36 | 4.78 | 19.8 | 0.440 | 0.3580 | 0.7 |
| 37 | 4.91 | 19.8 | 0.408 | 0.3594 | 0.6 |
| 38 | 5.03 | 19.7 | 0.417 | 0.3677 | 0.6 |
| 39 | 5.15 | 19.7 | 0.374 | 0.3629 | 0.5 |
| 40 | 5.26 | 19.6 | 0.381 | 0.3701 | 0.6 |
| 41 | 5.39 | 19.6 | 0.339 | 0.3852 | 0.4 |
| 42 | 5.51 | 19.5 | 0.362 | 0.3815 | 0.5 |
| 43 | 5.61 | 19.5 | 0.380 | 0.3786 | 0.5 |
| 44 | 5.71 | 19.4 | 0.424 | 0.3471 | 0.7 |
| 45 | 5.82 | 19.4 | 0.409 | 0.3653 | 0.6 |
| 46 | 6.00 | 19.3 | 0.555 | 0.3620 | 1.1 |
| 47 | 6.18 | 19.2 | 0.548 | 0.4164 | 1.0 |
| 48 | 6.36 | 19.1 | 0.474 | 0.4555 | 0.6 |
| 49 | 6.55 | 19.0 | 0.337 | 0.4778 | 0.3 |
| 50 | 6.66 | 19.0 | 0.478 | 0.5214 | 0.5 |
| 51 | 6.81 | 18.9 | 0.286 | 0.4747 | 0.2 |
| 52 | 7.26 | 18.6 | 0.513 | 0.4434 | 0.7 |
| 53 | 7.61 | 18.4 | 0.679 | 0.4021 | 1.4 |
| 54 | 7.90 | 18.3 | 0.469 | 0.3493 | 0.7 |
| 55 | 8.10 | 18.1 | 0.352 | 0.3140 | 0.5 |
| 56 | 8.24 | 18.0 | 0.377 | 0.3613 | 0.5 |
| 57 | 8.36 | 18.0 | 0.354 | 0.3246 | 0.5 |
| 58 | 8.50 | 17.9 | 0.383 | 0.3357 | 0.5 |
| 59 | 8.64 | 17.8 | 0.462 | 0.3104 | 0.8 |
| 60 | 8.78 | 17.7 | 0.394 | 0.3207 | 0.6 |
| 61 | 8.91 | 17.6 | 0.446 | 0.3761 | 0.6 |
| 62 | 9.07 | 17.5 | 0.277 | 0.3100 | 0.3 |
| 63 | 9.17 | 17.5 | 0.292 | 0.3189 | 0.3 |
| 64 | 9.28 | 17.4 | 0.280 | 0.3400 | 0.3 |
| 65 | 9.40 | 17.3 | 0.361 | 0.3625 | 0.4 |
| 66 | 9.52 | 17.2 | 0.429 | 0.3480 | 0.6 |
| 67 | 9.68 | 17.1 | 0.465 | 0.3226 | 0.8 |
| 68 | 9.82 | 17.0 | 0.281 | 0.2668 | 0.3 |
| 69 | 9.92 | 16.9 | 0.293 | 0.2761 | 0.3 |
| 70 | 10.00 | 16.9 | 0.272 | 0.2986 | 0.3 |
| 71 | 10.09 | 16.8 | 0.293 | 0.3156 | 0.3 |
| 72 | 10.23 | 16.7 | 0.315 | 0.3169 | 0.3 |
| 73 | 10.32 | 16.7 | 0.329 | 0.2975 | 0.4 |
| 74 | 10.39 | 16.6 | 0.308 | 0.3350 | 0.3 |
| 75 | 10.47 | 16.6 | 0.262 | 0.2985 | 0.2 |
| 76 | 10.57 | 16.5 | 0.286 | 0.2847 | 0.3 |
| 77 | 10.70 | 16.4 | 0.255 | 0.3228 | 0.2 |
| 78 | 10.88 | 16.3 | 0.235 | 0.3250 | 0.2 |
| 79 | 10.97 | 16.2 | 0.250 | 0.3674 | 0.2 |
| 80 | 11.09 | 16.1 | 0.289 | 0.4482 | 0.2 |
| 81 | 11.42 | 15.9 | 0.285 | 0.3454 | 0.3 |
| 82 | 11.53 | 15.8 | 0.148 | 0.4584 | 0.1 |
| 83 | 11.68 | 15.7 | 0.286 | 0.5275 | 0.2 |
| 84 | 11.86 | 15.5 | 0.394 | 0.4765 | 0.3 |
| 85 | 12.06 | 15.4 | 0.625 | 0.4927 | 0.9 |
| 86 | 12.19 | 15.3 | 0.644 | 0.5367 | 0.9 |
| 87 | 12.59 | 15.0 | 0.159 | 0.5806 | 0.1 |
| 88 | 13.22 | 14.5 | 0.694 | 0.6208 | 0.9 |
| 89 | 13.42 | 14.4 | 0.363 | 0.4954 | 0.4 |
| 90 | 13.59 | 14.2 | 0.326 | 0.4826 | 0.3 |
| 91 | 14.33 | 13.7 | 0.302 | 0.3203 | 0.3 |
| 92 | 14.97 | 13.2 | 0.230 | 0.3160 | 0.2 |
| 93 | 20.29 | 9.2 | 0.823 | 0.2400 | 1.8 |
| 94 | 22.63 | 7.7 | 1.286 | 0.3379 | 2.4 |
| 95 | 23.06 | 7.4 | 1.722 | 0.3809 | 3.8 |
| 96 | 23.79 | 7.0 | 1.121 | 0.4008 | 1.6 |
| 97 | 24.30 | 6.7 | 1.014 | 0.3491 | 1.4 |
| 98 | 24.59 | 6.6 | 0.952 | 0.3540 | 1.2 |
| 99 | 24.84 | 6.4 | 0.647 | 0.3455 | 0.6 |
| 100 | 25.15 | 6.3 | 0.504 | 0.4261 | 0.3 |
| 101 | 25.36 | 6.1 | 0.389 | 0.3310 | 0.2 |
| 102 | 25.54 | 6.0 | 0.347 | 0.2458 | 0.2 |
| 103 | 25.70 | 6.0 | 0.483 | 0.2061 | 0.5 |
| 104 | 26.02 | 5.8 | 0.783 | 0.2542 | 1.0 |
| 105 | 26.32 | 5.6 | 0.528 | 0.1955 | 0.8 |
| 106 | 26.69 | 5.5 | 0.594 | 0.1630 | 0.9 |
| 107 | 26.95 | 5.3 | 0.470 | 0.1581 | 0.5 |
| 108 | 27.24 | 5.2 | 0.436 | 0.1531 | 0.4 |
| 109 | 27.50 | 5.1 | 0.641 | 0.1444 | 1.2 |
| 110 | 27.82 | 4.9 | 0.481 | 0.1636 | 0.8 |
| 111 | 28.06 | 4.8 | 0.546 | 0.1629 | 0.6 |
| 112 | 28.36 | 4.7 | 0.365 | 0.1697 | 0.2 |
| 113 | 28.62 | 4.6 | 0.312 | 0.2594 | 0.1 |
| 114 | 28.80 | 4.5 | 0.367 | 0.1687 | 0.3 |
| 115 | 28.95 | 4.4 | 0.165 | 0.1866 | 0.0 |
| 116 | 29.04 | 4.4 | 0.258 | 0.1717 | 0.2 |
| 117 | 29.30 | 4.3 | 0.547 | 0.1630 | 0.7 |
| 118 | 29.58 | 4.2 | 0.456 | 0.2150 | 0.3 |
| 119 | 29.72 | 4.1 | 0.493 | 0.2117 | 0.4 |
| 120 | 30.02 | 4.0 | 0.760 | 0.1974 | 0.8 |

The heat capacity comes to 1.86 MJ/(m³ K), and the last column to 0.179 W/(m K). The mean mode moves at 0.47 km/s and has a width of 0.33 THz, against a mean spacing between branches of 30.34/120 = 0.25 THz. Weighted by the particle conductivity, the median speed is 1.34 km/s, the median lifetime 0.92 ps and the median mean free path 1.0 nm.

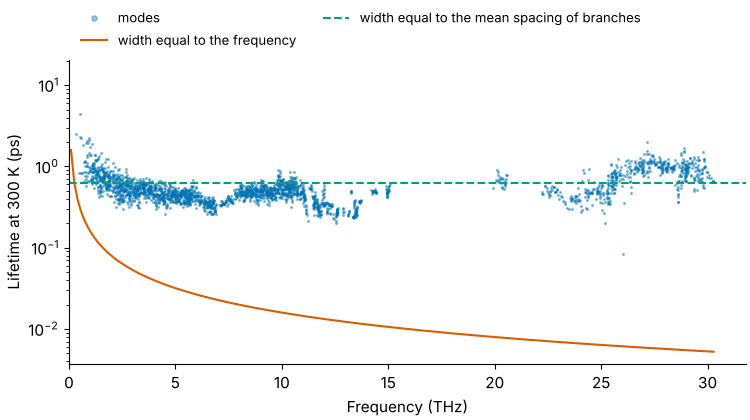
The lifetimes at 300 K of 2,500 modes of S45, picked at random from the mesh's distinct wave vectors. Modes below the dashed line overlap their neighbours, as do some above it where branches crowd. Below the solid line a mode would hardly oscillate, and none of those drawn lies there.

#### The conductivity

Conductivities are in W/(m K). x, y and z are the Cartesian axes in which the conventional cell's unit vectors are a = (1.000, 0.000, 0.000), b = (0.148, 0.989, 0.000), c = (0.175, 0.070, 0.982).

| T (K) | xx | yy | zz | yz | xz | xy | Mean as particles | Mean between branches | Mean in total | Width ÷ frequency, capped at 100%, mean by heat capacity |
| --- | --- | --- | --- | --- | --- | --- | --- | --- | --- | --- |
| 50 | 0.988 | 0.931 | 0.972 | 0.019 | −0.149 | 0.243 | 0.861 | 0.103 | 0.964 | 1.7% |
| 100 | 0.685 | 0.709 | 0.671 | 0.018 | −0.074 | 0.140 | 0.431 | 0.257 | 0.688 | 3.0% |
| 150 | 0.649 | 0.683 | 0.636 | 0.017 | −0.054 | 0.110 | 0.300 | 0.356 | 0.656 | 4.1% |
| 200 | 0.650 | 0.687 | 0.642 | 0.014 | −0.046 | 0.094 | 0.238 | 0.422 | 0.660 | 5.1% |
| 300 | 0.676 | 0.714 | 0.679 | 0.008 | −0.038 | 0.077 | 0.179 | 0.511 | 0.690 | 7.0% |
| 400 | 0.704 | 0.737 | 0.716 | 0.004 | −0.034 | 0.065 | 0.148 | 0.571 | 0.719 | 8.8% |
| 500 | 0.726 | 0.752 | 0.744 | 0.000 | −0.031 | 0.055 | 0.126 | 0.614 | 0.740 | 10.5% |
| 600 | 0.743 | 0.762 | 0.765 | −0.003 | −0.028 | 0.047 | 0.110 | 0.647 | 0.757 | 12.3% |
| 750 | 0.764 | 0.774 | 0.788 | −0.006 | −0.024 | 0.036 | 0.092 | 0.684 | 0.775 | 15.1% |
| 900 | 0.782 | 0.784 | 0.805 | −0.009 | −0.021 | 0.027 | 0.078 | 0.712 | 0.790 | 17.8% |

At 300 K the principal values are 0.600, 0.692 and 0.778, and the terms between branches give 74% of the mean. From 300 to 600 K the mean goes as T to the power 0.13, where particles with a classical heat capacity would give −1. The value at 50 K hangs on few modes, and is the least sure.

With the heat capacity C, the mean conductivity gives the diffusivity κ/C, which sets how fast a change of temperature spreads, and the effusivity √(κC), which sets how much heat a surface takes up.

| T (K) | κ (W/(m K)) | C (MJ/(m³ K)) | Diffusivity (mm²/s) | Effusivity (W √s/(m² K)) |
| --- | --- | --- | --- | --- |
| 100 | 0.688 | 0.966 | 0.713 | 820 |
| 300 | 0.690 | 1.86 | 0.371 | 1130 |
| 600 | 0.757 | 2.26 | 0.335 | 1310 |

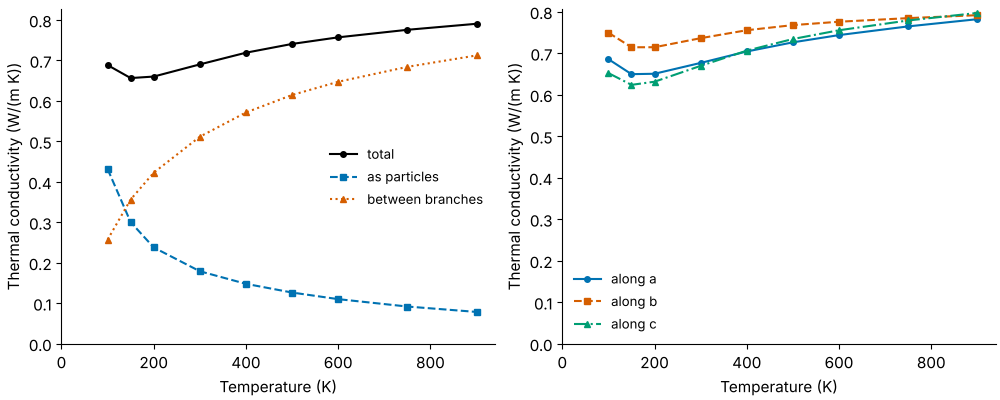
The lattice's thermal conductivity of S45, from the first run (on a mesh, with Lorentzian lines), as the mean over directions with its two parts (left), and in total along the conventional cell's axes (right).

#### Which phonons carry it

| Frequency (THz) | Particle conductivity at 300 K (mW/(m K)) |
| --- | --- |
| 0.00 to 1.51 | 91.7 |
| 1.51 to 3.03 | 24.6 |
| 3.03 to 4.54 | 11.3 |
| 4.54 to 6.06 | 7.6 |
| 6.06 to 7.57 | 4.3 |
| 7.57 to 9.09 | 5.6 |
| 9.09 to 10.60 | 5.3 |
| 10.60 to 12.12 | 2.2 |
| 12.12 to 13.63 | 2.7 |
| 13.63 to 15.15 | 0.6 |
| 15.15 to 16.66 | 0.0 |
| 16.66 to 18.18 | 0.0 |
| 18.18 to 19.69 | 0.0 |
| 19.69 to 21.20 | 1.8 |
| 21.20 to 22.72 | 2.0 |
| 22.72 to 24.23 | 6.2 |
| 24.23 to 25.75 | 3.7 |
| 25.75 to 27.26 | 3.5 |
| 27.26 to 28.78 | 3.2 |
| 28.78 to 30.29 | 2.6 |

| Mean free path up to (nm) | Share of the particle conductivity |
| --- | --- |
| 0.12 | 1.3% |
| 0.24 | 10.1% |
| 0.48 | 30.0% |
| 0.96 | 48.0% |
| 1.9 | 59.5% |
| 3.9 | 66.0% |
| 7.7 | 77.7% |
| 15 | 86.8% |

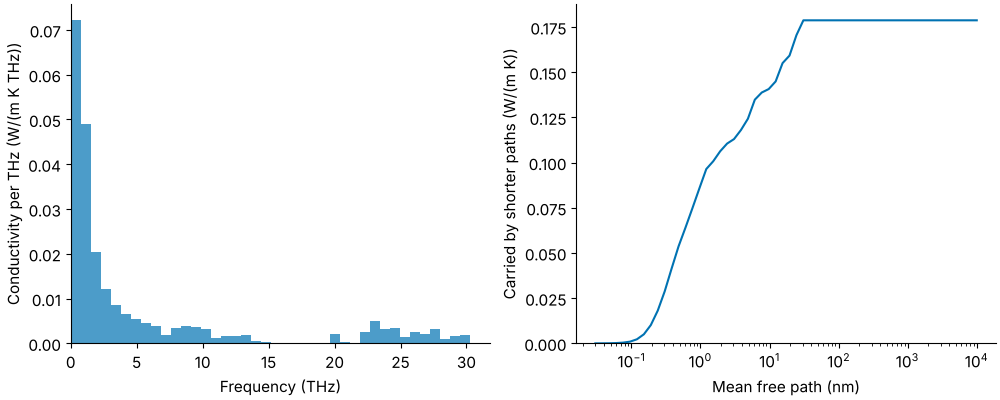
Which phonons of S45 carry the particle part of the conductivity at 300 K, by frequency (left) and accumulated over mean free path (right). Half of it comes from under 1.4 THz, and half from paths shorter than 1.0 nm.

Walls a distance L apart add a rate of about v/L to each mode. This is the mean conductivity with them, taking the terms between branches as unchanged, beside that of an isotopically pure crystal.

| T (K) | Large crystal | L = 10 nm | L = 30 nm | L = 100 nm | L = 1,000 nm | No isotopes |
| --- | --- | --- | --- | --- | --- | --- |
| 100 | 0.688 | 0.486 | 0.558 | 0.623 | 0.679 | 0.689 |
| 300 | 0.690 | 0.649 | 0.669 | 0.682 | 0.689 | 0.692 |
| 600 | 0.757 | 0.742 | 0.750 | 0.754 | 0.756 | 0.758 |

#### Convergence

At 300 K, as means over directions in W/(m K):

| Run | Wave vectors | Range of the constants (Å) | As particles | Between branches | Total |
| --- | --- | --- | --- | --- | --- |
| Main | 108 | 5.67 | 0.179 | 0.511 | 0.690 |
| Coarser mesh | 50 | 5.67 | 0.144 | 0.502 | 0.646 |
| Coarser mesh and shorter range | 50 | 4.65 | 0.138 | 0.504 | 0.642 |

The runs' differences give an error bar on the mean at 300 K. Where the finer mesh gives more, what a mesh misses is taken to go as its spacing.

| Source | Arithmetic | Change (W/(m K)) |
| --- | --- | --- |
| Mesh, carried on to an endless one | (0.690 − 0.646)/(∛(108/50) − 1) | 0.150 |
| Range of the constants | 0.642 − 0.646 | −0.004 |

The root of the sum of their squares is 0.150 W/(m K).

A finite mesh misses the longest sound waves, and relaxation times treat collisions that keep the crystal momentum as if they resisted the flow. Both tend to make the value too low, and leaving out four-phonon scattering and defects makes it too high.

### The polymorph's values

At 300 K the mean is 0.69 ± 0.15 W/(m K). That bar is the mean's alone, and covers the mesh and the range of the third-order constants, but those constants weren't tested against DFT for S45. It doesn't cover the harmonic supercell's size, four-phonon scattering, the shift of frequencies with temperature or defects, which may matter more.

At 300 K S45 conducts 0.676, 0.736 and 0.669 W/(m K) along its conventional axes a, b and c. Half of its particle part comes from mean free paths under 1.0 nm, and grains of 30 nm would bring the mean down to 0.669 W/(m K).

With the force constants interpolated between the supercell's own wave vectors, S45 has imaginary modes down to 0.23i THz, which are left out of any sum that meets them. At q = (1/8, 0, 0) in the conventional cell's reciprocal axes, interpolation gives 0.23i THz, and a supercell that holds that wave vector gives 0.28 THz. So that mode is an artefact of the interpolation. In S45 46% of the rms force at 600 K isn't harmonic, so its values at that temperature and above are rough. No separate long-range electric term is added to the phonons, so the splitting of longitudinal from transverse optical modes is missing at Γ and rough near it. The values are for a perfect crystal, and assume that the phase survives at each temperature.

The terms between branches here have Lorentzian lines, which overstate the pairs of modes that lie far apart in frequency. A rough test took the modes as damped oscillators instead, with 16 wave vectors, a small supercell and the widths found before. At 300 K it lowers the mean conductivity of S45 by 8%, or 9% in the worst direction. So the values with Lorentzians are probably too high by about that much, which their bars don't cover.

Further known sources of error: the Lorentzian lines, which overstate the terms between branches.

## Inelastic neutron scattering of polymorph S45

The phonons here are calculated in the learned interatomic potential that was used for the structure search.

A neutron that creates a phonon loses that phonon's energy, so the scattering at each momentum transfer Q maps the spectrum. For one mode of angular frequency ω and eigenvector e, the strength is |Σ b·exp(−Q·U·Q/2)·(Q·e)/√m|²·(n + 1)·ħ/(2ω). Σ runs over the primitive cell's N atoms, b is the natural element's coherent scattering length in pymatgen's table, U the atom's mean square displacement, m its mass and n the mode's occupation. The dynamical matrix is taken at Q with the atoms' positions in its phases, so e already holds the phase factor through which the atoms interfere. S(Q, E) is the sum of the strengths in an energy bin, averaged over the directions of Q, and divided by N and by the bin's width. Modes under 0.1 THz are left out.

### Polymorph S45

The phonons are the learned potential's, from a supercell of 2440 atoms. In each of 40 shells of Q, 0.25 1/Å thick, 100 vectors were drawn at random. The table gives S(Q, E) in thousandths of fm² per meV and atom, averaged over ranges of Q in 1/Å. Empty rows are skipped. Below the optical modes the scattering comes from few of the vectors, and is the least sure. Warming fills the low modes, but its thermal factor also weakens every one-phonon line, so the warm spectrum can lie under the cold one at high energies.

| Energy (meV) | 20 K, Q 0 to 2 | 20 K, Q 2 to 4 | 20 K, Q 4 to 6 | 20 K, Q 6 to 8 | 20 K, Q 8 to 10 | 300 K, Q 2 to 10 |
| --- | --- | --- | --- | --- | --- | --- |
| 0.0 to 2.6 | 2.6 | 15.5 | 59.7 | 61.9 | 113.1 | 283.5 |
| 2.6 to 5.2 | 5.5 | 55.2 | 145.2 | 258.5 | 364.1 | 542.1 |
| 5.2 to 7.8 | 5.6 | 56.2 | 151.5 | 256.0 | 356.3 | 384.9 |
| 7.8 to 10.4 | 4.5 | 43.4 | 119.2 | 207.5 | 287.7 | 231.2 |
| 10.4 to 13.1 | 3.5 | 32.9 | 89.8 | 151.9 | 222.5 | 146.7 |
| 13.1 to 15.7 | 3.1 | 28.9 | 79.2 | 134.7 | 193.3 | 111.2 |
| 15.7 to 18.3 | 2.7 | 25.0 | 65.0 | 110.5 | 158.4 | 80.5 |
| 18.3 to 20.9 | 2.4 | 21.5 | 57.3 | 99.8 | 135.9 | 65.1 |
| 20.9 to 23.5 | 2.3 | 20.5 | 53.9 | 93.5 | 126.2 | 56.8 |
| 23.5 to 26.1 | 1.7 | 13.4 | 35.0 | 61.6 | 83.7 | 34.3 |
| 26.1 to 28.7 | 1.7 | 13.2 | 32.6 | 59.3 | 81.1 | 31.1 |
| 28.7 to 31.3 | 0.4 | 4.3 | 10.5 | 19.0 | 28.2 | 9.8 |
| 31.3 to 33.9 | 0.8 | 7.7 | 19.8 | 35.7 | 45.6 | 16.2 |
| 33.9 to 36.5 | 1.7 | 13.7 | 34.8 | 60.8 | 82.5 | 26.6 |
| 36.5 to 39.2 | 2.2 | 14.7 | 37.1 | 64.6 | 87.5 | 26.8 |
| 39.2 to 41.8 | 2.5 | 14.6 | 36.1 | 62.0 | 85.8 | 24.6 |
| 41.8 to 44.4 | 3.1 | 16.6 | 39.8 | 68.4 | 93.2 | 25.9 |
| 44.4 to 47.0 | 1.7 | 8.8 | 21.3 | 37.1 | 51.8 | 15.5 |
| 47.0 to 49.6 | 2.1 | 10.0 | 25.0 | 42.9 | 61.4 | 18.7 |
| 49.6 to 52.2 | 1.1 | 5.5 | 13.2 | 21.7 | 32.9 | 9.9 |
| 52.2 to 54.8 | 0.2 | 1.1 | 2.9 | 4.8 | 6.3 | 2.1 |
| 54.8 to 57.4 | 0.9 | 4.7 | 12.0 | 20.3 | 30.4 | 9.4 |
| 57.4 to 60.0 | 0.4 | 2.0 | 4.8 | 7.4 | 12.2 | 3.8 |
| 60.0 to 62.6 | 0.3 | 2.0 | 4.9 | 7.8 | 12.9 | 4.6 |
| 80.9 to 83.5 | 0.0 | 0.3 | 1.0 | 1.7 | 2.9 | 0.9 |
| 83.5 to 86.1 | 0.1 | 0.9 | 2.5 | 4.1 | 5.9 | 2.1 |
| 88.8 to 91.4 | 0.0 | 0.0 | 0.0 | 0.1 | 0.1 | 0.0 |
| 91.4 to 94.0 | 0.1 | 0.9 | 2.4 | 4.2 | 6.4 | 1.9 |
| 94.0 to 96.6 | 0.1 | 1.1 | 2.6 | 4.7 | 7.6 | 2.2 |
| 96.6 to 99.2 | 0.1 | 1.2 | 3.0 | 5.8 | 8.3 | 2.4 |
| 99.2 to 101.8 | 0.2 | 2.1 | 4.9 | 9.0 | 14.0 | 4.1 |
| 101.8 to 104.4 | 0.3 | 2.5 | 6.0 | 10.7 | 16.2 | 4.6 |
| 104.4 to 107.0 | 0.5 | 3.7 | 8.5 | 15.3 | 22.3 | 6.6 |
| 107.0 to 109.6 | 0.3 | 2.0 | 4.7 | 8.3 | 12.5 | 3.5 |
| 109.6 to 112.2 | 0.2 | 2.0 | 5.2 | 9.3 | 13.4 | 3.6 |
| 112.2 to 114.9 | 0.3 | 2.3 | 5.1 | 9.4 | 13.5 | 3.5 |
| 114.9 to 117.5 | 0.5 | 2.5 | 6.4 | 10.4 | 15.9 | 4.2 |
| 117.5 to 120.1 | 1.0 | 4.0 | 9.6 | 17.3 | 25.3 | 6.4 |
| 120.1 to 122.7 | 0.6 | 2.5 | 5.9 | 10.7 | 14.8 | 3.8 |
| 122.7 to 125.3 | 0.4 | 1.8 | 4.4 | 7.7 | 11.4 | 2.8 |
| 125.3 to 127.9 | 0.0 | 0.0 | 0.0 | 0.1 | 0.1 | 0.0 |

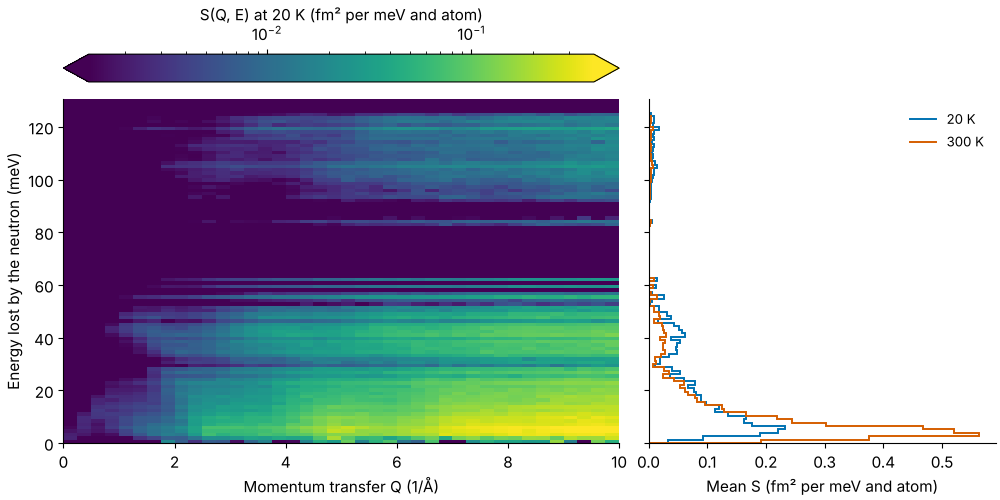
The coherent one-phonon scattering by a powder of S45 at 20 K (left, on a logarithmic scale), and its mean over Q from 2 to 10 1/Å at two temperatures (right). The speckle comes from sampling 100 vectors in each shell of Q.

These are the peaks of the mean spectrum at 20 K. A peak is a bin, 1.31 meV wide, that stands over three combined standard errors above the dip between it and any higher one. The search starts after the first bin that lies wholly above 0.1 THz, and at most the ten highest are listed.

| Energy (meV) | THz | S (fm² per meV and atom) | Standard error of S over ten batches of directions |
| --- | --- | --- | --- |
| 5.9 | 1.42 | 0.2331 | ±0.0027 |
| 13.7 | 3.31 | 0.1203 | ±0.0014 |
| 22.8 | 5.52 | 0.0794 | ±0.0007 |
| 26.8 | 6.47 | 0.0532 | ±0.0007 |
| 38.5 | 9.31 | 0.0540 | ±0.0008 |
| 41.1 | 9.94 | 0.0618 | ±0.0006 |
| 47.6 | 11.52 | 0.0378 | ±0.0007 |
| 55.5 | 13.41 | 0.0270 | ±0.0004 |
| 105.1 | 25.40 | 0.0141 | ±0.0001 |
| 119.4 | 28.88 | 0.0186 | ±0.0002 |

### Limits

As a test, six supercells were drawn from the harmonic phonons' own distribution of displacements, with zero-point motion. This is the rms force that the harmonic constants miss in them, as a share of the whole, at the first of 100, 300 and 600 K where it passes 40%. The test's supercell is smaller than the phonons', and has harmonic constants of its own. A large share need not shift an element's mean frequency much.

| T (K) | All atoms of S45 | O | Sr | Mo | Sn |
| --- | --- | --- | --- | --- | --- |
| 600 | 46% | 51% | 55% | 38% | 36% |

The bars cover the sampling alone. Incoherent scattering, absorption, scattering by several phonons and the modes' widths are left out, as is which Q and E an instrument can reach. With the force constants interpolated between the supercell's own wave vectors, S45 has imaginary modes down to 0.23i THz, which are left out of any sum that meets them. At q = (1/8, 0, 0) in the conventional cell's reciprocal axes, interpolation gives 0.23i THz, and a supercell that holds that wave vector gives 0.28 THz. So that mode is an artefact of the interpolation. In S45 46% of the rms force at 600 K isn't harmonic, so its values at that temperature and above are rough. No separate long-range electric term is added to the phonons, so the splitting of longitudinal from transverse optical modes is missing at Γ and rough near it.

## Powder patterns and thermal motion of polymorph S45

DFT here is VASP in r²SCAN+rVV10.

The phonons here are calculated in the learned interatomic potential that was used for the structure search.

A powder pattern is how a laboratory would recognise the phase. The lines' places follow from the cell by Bragg's law, λ = 2d sin θ, and their strengths from the structure factor F = Σ f·exp(−2π² g·U·g)·exp(2πi g·r), summed over the atoms. Here g is the reciprocal vector of length 1/d, r an atom's place, U its tensor of mean square displacements, and f its scattering strength. For X-rays f starts at the atomic number and falls with sin θ/λ, and for neutrons it's a fixed length, which doesn't grow with the atomic number. Both come from standard tables for neutral, natural atoms. The wavelength is set to λ = 1.5406 Å (copper Kα₁) throughout.

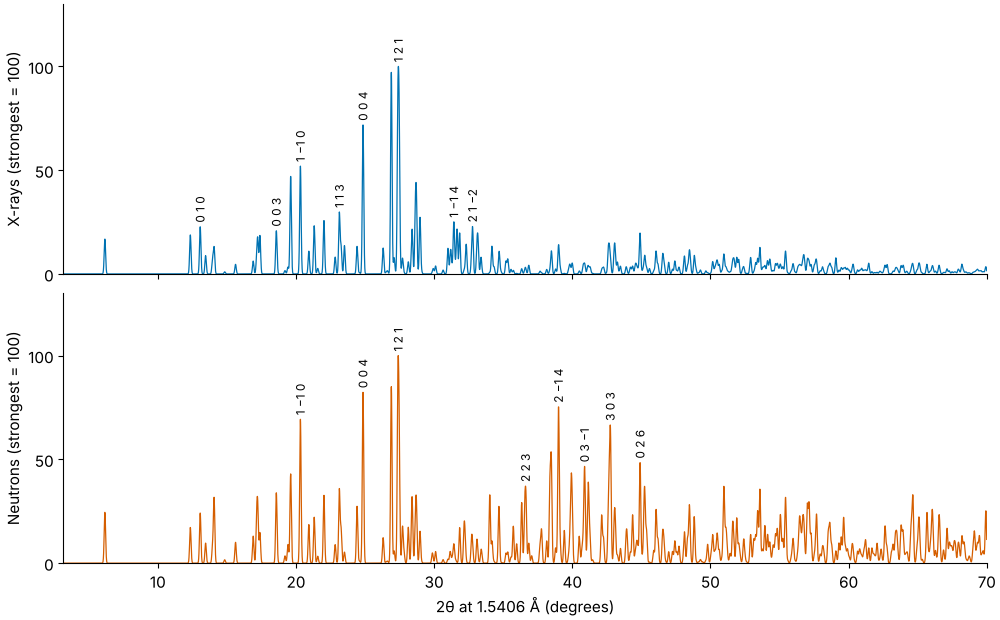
The calculated powder pattern of S45, for X-rays (top) and neutrons (bottom). Lines are given a full width of 0.12°, and some strong peaks are labelled, in the conventional cell of S45, by the reflection that adds the most at their top.

### Polymorph S45

DFT's static cell, in P1, has a = 6.778, b = 6.899 and c = 14.531 Å, with α = 84.3°, β = 80.0° and γ = 81.1°. The thermal strain comes from the learned potential's phonons in twelve strained cells. To first order it is the elastic compliance times Σ E·γ/V, where E is a mode's energy with its zero-point part, γ its Grüneisen tensor and V the volume. At 300 K that gives −0.35%, −0.04% and 0.08% along a, b and c. The cell then has a = 6.755, b = 6.897 and c = 14.543 Å, with α = 84.5°, β = 80.7° and γ = 79.7°, which is −0.4% larger in volume. The fractional coordinates are left as DFT's.

#### Thermal motion

An atom of mass m has U = Σ E·e·e*/(m·ω²), averaged over the mesh's wave vectors and summed over the branches, where E is a mode's energy with its zero-point part and e the atom's part of its eigenvector. These come from the learned potential's harmonic phonons, on a mesh of 10×10×4. A finite mesh misses a little of the longest waves' motion. At 300 K the distinct sites have the following, in Å², with B = 8π²U for the mean.

| Element and Wyckoff letter | x | y | z | Least U | Middle | Greatest | Mean U | B |
| --- | --- | --- | --- | --- | --- | --- | --- | --- |
| O a | 0.1127 | 0.4431 | 0.6156 | 0.0094 | 0.0238 | 0.0272 | 0.0201 | 1.59 |
| O a | 0.8754 | 0.7017 | 0.4948 | 0.0150 | 0.0231 | 0.0398 | 0.0259 | 2.05 |
| O a | 0.3193 | 0.5034 | 0.1380 | 0.0091 | 0.0279 | 0.0621 | 0.0330 | 2.61 |
| O a | 0.5060 | 0.4467 | 0.9406 | 0.0097 | 0.0186 | 0.0231 | 0.0171 | 1.35 |
| O a | 0.8186 | 0.1142 | 0.3677 | 0.0149 | 0.0283 | 0.0365 | 0.0266 | 2.10 |
| O a | 0.7758 | 0.4586 | 0.0848 | 0.0109 | 0.0144 | 0.0263 | 0.0172 | 1.36 |
| O a | 0.1512 | 0.2026 | 0.0164 | 0.0149 | 0.0268 | 0.0298 | 0.0238 | 1.88 |
| O a | 0.5232 | 0.8140 | 0.0198 | 0.0089 | 0.0174 | 0.0238 | 0.0167 | 1.32 |
| O a | 0.1525 | 0.7234 | 0.9902 | 0.0132 | 0.0249 | 0.0466 | 0.0283 | 2.23 |
| O a | 0.1533 | 0.3709 | 0.4169 | 0.0090 | 0.0189 | 0.0320 | 0.0200 | 1.58 |
| O a | 0.2056 | 0.0288 | 0.5936 | 0.0140 | 0.0193 | 0.0642 | 0.0325 | 2.57 |
| O a | 0.3560 | 0.3981 | 0.7745 | 0.0096 | 0.0113 | 0.0185 | 0.0131 | 1.04 |
| O a | 0.7793 | 0.1066 | 0.9810 | 0.0092 | 0.0179 | 0.0207 | 0.0159 | 1.26 |
| O a | 0.0482 | 0.1496 | 0.7773 | 0.0079 | 0.0171 | 0.0361 | 0.0204 | 1.61 |
| O a | 0.5708 | 0.8235 | 0.2347 | 0.0120 | 0.0368 | 0.0536 | 0.0341 | 2.69 |
| O a | 0.2344 | 0.1368 | 0.2555 | 0.0088 | 0.0218 | 0.0376 | 0.0227 | 1.79 |
| O a | 0.4000 | 0.9172 | 0.4143 | 0.0130 | 0.0369 | 0.0426 | 0.0308 | 2.44 |
| O a | 0.5012 | 0.7092 | 0.6333 | 0.0144 | 0.0203 | 0.0261 | 0.0203 | 1.60 |
| O a | 0.7988 | 0.9827 | 0.6690 | 0.0158 | 0.0351 | 0.0623 | 0.0377 | 2.98 |
| O a | 0.9505 | 0.4653 | 0.8939 | 0.0106 | 0.0153 | 0.0342 | 0.0200 | 1.58 |
| O a | 0.1201 | 0.7296 | 0.7454 | 0.0074 | 0.0195 | 0.0321 | 0.0197 | 1.55 |
| O a | 0.9380 | 0.4595 | 0.2534 | 0.0078 | 0.0158 | 0.0303 | 0.0179 | 1.42 |
| O a | 0.5266 | 0.3670 | 0.2868 | 0.0089 | 0.0352 | 0.0521 | 0.0321 | 2.53 |
| O a | 0.8499 | 0.1015 | 0.1751 | 0.0100 | 0.0237 | 0.0388 | 0.0242 | 1.91 |
| O a | 0.1837 | 0.7165 | 0.3020 | 0.0073 | 0.0183 | 0.0355 | 0.0204 | 1.61 |
| O a | 0.7802 | 0.3190 | 0.5400 | 0.0149 | 0.0253 | 0.0439 | 0.0280 | 2.21 |
| O a | 0.7597 | 0.4960 | 0.7437 | 0.0102 | 0.0264 | 0.0313 | 0.0226 | 1.78 |
| O a | 0.4611 | 0.8098 | 0.8171 | 0.0115 | 0.0228 | 0.0250 | 0.0197 | 1.56 |
| Sr a | 0.8287 | 0.8033 | 0.0957 | 0.0094 | 0.0133 | 0.0230 | 0.0152 | 1.20 |
| Sr a | 0.4673 | 0.1101 | 0.9058 | 0.0094 | 0.0161 | 0.0192 | 0.0149 | 1.17 |
| Sr a | 0.6146 | 0.0022 | 0.5249 | 0.0121 | 0.0133 | 0.0176 | 0.0143 | 1.13 |
| Mo a | 0.9763 | 0.4590 | 0.5169 | 0.0085 | 0.0120 | 0.0185 | 0.0130 | 1.03 |
| Mo a | 0.3829 | 0.6168 | 0.0218 | 0.0080 | 0.0090 | 0.0179 | 0.0116 | 0.92 |
| Mo a | 0.0414 | 0.9735 | 0.6934 | 0.0078 | 0.0131 | 0.0201 | 0.0137 | 1.08 |
| Mo a | 0.5042 | 0.6124 | 0.7465 | 0.0079 | 0.0114 | 0.0152 | 0.0115 | 0.91 |
| Mo a | 0.3449 | 0.9004 | 0.3040 | 0.0070 | 0.0117 | 0.0185 | 0.0124 | 0.98 |
| Mo a | 0.9070 | 0.3027 | 0.9981 | 0.0079 | 0.0105 | 0.0171 | 0.0118 | 0.93 |
| Mo a | 0.7873 | 0.2579 | 0.2659 | 0.0068 | 0.0134 | 0.0179 | 0.0127 | 1.00 |
| Sn a | 0.0585 | 0.4457 | 0.7569 | 0.0065 | 0.0085 | 0.0105 | 0.0085 | 0.67 |
| Sn a | 0.2295 | 0.4272 | 0.2754 | 0.0060 | 0.0092 | 0.0111 | 0.0087 | 0.69 |

| T (K) | Mean U of O | Mean U of Sr | Mean U of Mo | Mean U of Sn |
| --- | --- | --- | --- | --- |
| 0 | 0.0048 | 0.0021 | 0.0016 | 0.0011 |
| 100 | 0.0094 | 0.0053 | 0.0044 | 0.0031 |
| 200 | 0.0163 | 0.0100 | 0.0084 | 0.0058 |
| 300 | 0.0236 | 0.0148 | 0.0124 | 0.0086 |
| 400 | 0.0310 | 0.0197 | 0.0164 | 0.0114 |
| 600 | 0.0461 | 0.0294 | 0.0246 | 0.0171 |
| 900 | 0.0688 | 0.0440 | 0.0368 | 0.0256 |

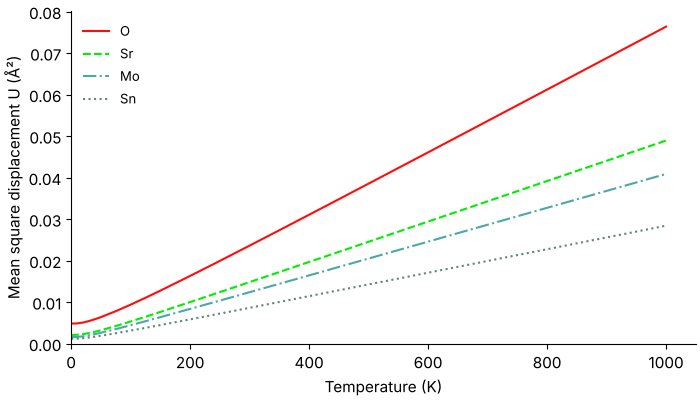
The harmonic mean square displacement along one direction in S45, averaged over directions and over each element's atoms. What remains at 0 K is zero-point motion.

#### The strongest X-ray line, worked through

For 2 0 1, d = 3.3118 Å, so 2θ = 26.90° and sin θ/λ = 0.1510 per Å. Each element's sum is over its atoms in the calculated cell of 40, and holds their phases and thermal factors.

| Element | f (electrons) | Sum, real part | Imaginary part |
| --- | --- | --- | --- |
| O | 6.46 | 2.435 | −0.755 |
| Sr | 32.11 | 0.567 | −2.761 |
| Mo | 35.82 | 1.338 | −4.465 |
| Sn | 43.25 | 0.595 | −1.679 |

Adding f times each sum gives |F| = 343.4 electrons. The line's strength is |F|² times the number of equivalent reflections, 2, times the Lorentz and polarisation factor (1 + cos²2θ)/(sin²θ·cos θ) = 34.1. Neutrons have the same form without the factor 1 + cos²2θ.

#### Lines

From 2θ = 3.1° to 70°, 491 distinct reflections reach 1% of the strongest for X-rays or for neutrons. These are the 150 strongest. Reflections that overlap are listed apart.

| h k l | d (Å) | 2θ (°) | Equivalents | X-ray F (electrons) | X-ray strength (strongest = 100) | Neutron F (fm) | Neutron strength (strongest = 100) |
| --- | --- | --- | --- | --- | --- | --- | --- |
| 0 0 1 | 14.3196 | 6.17 | 2 | 33.3 | 18.9 | 9.4 | 29.8 |
| 0 0 2 | 7.1598 | 12.35 | 2 | 70.8 | 21.2 | 15.8 | 20.9 |
| 0 1 0 | 6.7698 | 13.07 | 2 | 82.5 | 25.6 | 19.8 | 29.3 |
| 1 0 0 | 6.5743 | 13.46 | 2 | 52.9 | 9.9 | 12.9 | 11.7 |
| 0 1 1 | 6.2883 | 14.07 | 2 | 66.0 | 14.1 | 24.1 | 37.7 |
| 1 0 −1 | 5.6671 | 15.62 | 2 | 44.6 | 5.2 | 15.2 | 12.2 |
| 1 0 2 | 5.2417 | 16.90 | 2 | 56.0 | 7.0 | 18.7 | 15.8 |
| 1 1 0 | 5.1656 | 17.15 | 2 | 56.5 | 6.9 | 23.0 | 23.2 |
| 1 1 1 | 5.1419 | 17.23 | 2 | 90.9 | 17.7 | 25.9 | 29.2 |
| 0 1 2 | 5.0956 | 17.39 | 2 | 99.4 | 20.8 | 20.4 | 17.7 |
| 0 0 3 | 4.7732 | 18.57 | 2 | 110.1 | 22.3 | 32.4 | 39.4 |
| 1 1 2 | 4.5681 | 19.42 | 2 | 46.9 | 3.7 | 17.8 | 10.9 |
| 1 0 −2 | 4.5225 | 19.61 | 2 | 179.6 | 52.9 | 39.3 | 52.2 |
| 1 −1 0 | 4.3670 | 20.32 | 2 | 195.8 | 58.5 | 51.7 | 84.2 |
| 1 −1 1 | 4.2411 | 20.93 | 2 | 92.8 | 12.4 | 27.5 | 22.5 |
| 1 0 3 | 4.1646 | 21.32 | 2 | 137.6 | 26.1 | 30.6 | 26.9 |
| 0 1 3 | 4.0327 | 22.02 | 2 | 149.8 | 29.0 | 38.4 | 39.7 |
| 1 1 −2 | 3.8911 | 22.84 | 2 | 87.4 | 9.1 | 20.8 | 10.9 |
| 1 1 3 | 3.8412 | 23.14 | 2 | 168.1 | 32.9 | 41.8 | 42.7 |
| 1 −1 2 | 3.8205 | 23.26 | 2 | 112.0 | 14.4 | 28.2 | 19.3 |
| 0 1 −3 | 3.7815 | 23.51 | 2 | 116.9 | 15.4 | 16.5 | 6.5 |
| −1 1 2 | 3.6423 | 24.42 | 2 | 120.0 | 15.0 | 38.8 | 33.3 |
| 0 0 4 | 3.5799 | 24.85 | 2 | 284.0 | 80.9 | 68.5 | 100.0 |
| 0 2 0 | 3.3849 | 26.31 | 2 | 125.7 | 14.0 | 27.9 | 14.9 |
| 2 0 1 | 3.3118 | 26.90 | 2 | 343.4 | 100.0 | 71.2 | 93.0 |
| 1 −1 3 | 3.3117 | 26.90 | 2 | 104.9 | 9.3 | 23.7 | 10.3 |
| 0 1 4 | 3.2578 | 27.35 | 2 | 124.3 | 12.6 | 21.6 | 8.3 |
| 1 2 1 | 3.2548 | 27.38 | 2 | 303.1 | 75.0 | 72.1 | 92.1 |
| 1 1 −3 | 3.2451 | 27.46 | 2 | 172.9 | 24.3 | 37.4 | 24.7 |
| 0 2 −1 | 3.2449 | 27.46 | 2 | 250.6 | 51.0 | 49.7 | 43.6 |
| 2 1 1 | 3.2170 | 27.71 | 2 | 103.6 | 8.6 | 34.9 | 21.1 |
| 2 0 2 | 3.1693 | 28.13 | 2 | 81.3 | 5.1 | 28.8 | 13.9 |
| 0 2 2 | 3.1441 | 28.36 | 2 | 83.4 | 5.3 | 24.7 | 10.1 |
| −1 1 3 | 3.1392 | 28.41 | 2 | 164.9 | 20.5 | 43.7 | 31.6 |
| 1 2 2 | 3.1146 | 28.64 | 2 | 199.3 | 29.5 | 36.2 | 21.4 |
| 2 1 2 | 3.1068 | 28.71 | 2 | 168.9 | 21.1 | 32.3 | 16.9 |
| 2 0 −1 | 3.1058 | 28.72 | 2 | 143.9 | 15.3 | 29.5 | 14.1 |
| 0 1 −4 | 3.0791 | 28.98 | 2 | 205.6 | 30.6 | 34.2 | 18.6 |
| 2 1 3 | 2.8827 | 31.00 | 2 | 148.8 | 13.9 | 12.8 | 2.3 |
| 0 0 5 | 2.8639 | 31.21 | 2 | 132.6 | 10.9 | 9.4 | 1.2 |
| 1 −1 4 | 2.8444 | 31.43 | 2 | 213.9 | 27.8 | 28.4 | 11.0 |
| 1 −2 0 | 2.8242 | 31.66 | 2 | 199.7 | 23.9 | 4.8 | 0.3 |
| 1 2 −2 | 2.8078 | 31.85 | 2 | 193.8 | 22.2 | 39.5 | 20.8 |
| 2 −1 0 | 2.7807 | 32.16 | 2 | 42.4 | 1.0 | 31.2 | 12.8 |
| 1 −2 1 | 2.7741 | 32.24 | 2 | 52.2 | 1.6 | 28.4 | 10.5 |
| −1 2 1 | 2.7675 | 32.32 | 2 | 165.1 | 15.6 | 5.1 | 0.3 |
| 1 1 −4 | 2.7356 | 32.71 | 2 | 114.2 | 7.3 | 32.9 | 13.7 |
| 2 1 −2 | 2.7295 | 32.78 | 2 | 203.1 | 22.9 | 24.6 | 7.6 |
| 0 1 5 | 2.7046 | 33.09 | 2 | 80.7 | 3.5 | 30.3 | 11.4 |
| −1 1 4 | 2.6984 | 33.17 | 2 | 171.1 | 15.8 | 14.0 | 2.4 |
| 1 −2 2 | 2.6328 | 34.02 | 2 | 39.3 | 0.8 | 58.2 | 39.9 |
| 1 2 4 | 2.5843 | 34.68 | 2 | 75.4 | 2.8 | 49.5 | 27.8 |
| −2 1 2 | 2.5117 | 35.72 | 2 | 43.1 | 0.9 | 33.6 | 12.2 |
| 1 0 −5 | 2.4947 | 35.97 | 2 | 26.2 | 0.3 | 32.6 | 11.3 |
| 2 2 −1 | 2.4705 | 36.34 | 2 | 80.0 | 2.8 | 58.2 | 35.4 |
| 1 −1 5 | 2.4561 | 36.56 | 2 | 57.5 | 1.4 | 51.9 | 27.9 |
| 2 2 3 | 2.4499 | 36.65 | 2 | 34.2 | 0.5 | 52.6 | 28.4 |
| 1 −2 3 | 2.4373 | 36.85 | 2 | 104.8 | 4.7 | 33.8 | 11.7 |
| 0 2 −4 | 2.3798 | 37.77 | 2 | 36.3 | 0.5 | 44.4 | 19.2 |
| 1 0 6 | 2.3573 | 38.15 | 2 | 78.3 | 2.4 | 36.9 | 13.0 |
| 1 1 −5 | 2.3437 | 38.38 | 2 | 66.7 | 1.8 | 67.5 | 43.1 |
| −1 1 5 | 2.3380 | 38.47 | 2 | 126.7 | 6.3 | 60.1 | 34.0 |
| 2 1 5 | 2.3373 | 38.49 | 2 | 56.1 | 1.2 | 49.1 | 22.7 |
| 2 2 −2 | 2.3092 | 38.97 | 2 | 50.9 | 1.0 | 41.5 | 15.8 |
| −2 1 3 | 2.3079 | 38.99 | 2 | 8.9 | 0.0 | 60.3 | 33.4 |
| 2 −1 4 | 2.3064 | 39.02 | 2 | 151.9 | 8.7 | 65.1 | 38.9 |
| 2 2 4 | 2.2840 | 39.42 | 2 | 29.1 | 0.3 | 46.1 | 19.1 |
| 2 0 −4 | 2.2613 | 39.83 | 2 | 99.0 | 3.6 | 37.7 | 12.6 |
| 0 3 0 | 2.2566 | 39.92 | 2 | 51.8 | 1.0 | 67.0 | 39.6 |
| 0 3 1 | 2.2528 | 39.99 | 2 | 57.4 | 1.2 | 41.1 | 14.8 |
| 1 3 2 | 2.2256 | 40.50 | 2 | 46.9 | 0.8 | 39.9 | 13.6 |
| −1 2 4 | 2.2106 | 40.79 | 2 | 113.0 | 4.4 | 35.0 | 10.4 |
| 0 3 −1 | 2.2061 | 40.87 | 2 | 74.2 | 1.9 | 58.6 | 29.0 |
| 0 1 −6 | 2.2042 | 40.91 | 2 | 89.8 | 2.8 | 54.1 | 24.7 |
| 3 0 0 | 2.1914 | 41.16 | 2 | 61.4 | 1.3 | 66.6 | 37.0 |
| 1 3 −1 | 2.1858 | 41.27 | 2 | 59.3 | 1.2 | 41.8 | 14.5 |
| 1 −1 6 | 2.1432 | 42.13 | 2 | 51.9 | 0.9 | 47.8 | 18.3 |
| 1 3 3 | 2.1372 | 42.25 | 2 | 69.5 | 1.5 | 38.9 | 12.0 |
| 3 0 −1 | 2.1201 | 42.61 | 2 | 171.5 | 9.2 | 61.7 | 29.8 |
| 0 2 −5 | 2.1163 | 42.69 | 2 | 178.3 | 9.9 | 60.0 | 28.2 |
| 3 0 3 | 2.1129 | 42.76 | 2 | 125.6 | 4.9 | 89.5 | 62.4 |
| 2 −1 5 | 2.0987 | 43.07 | 2 | 170.0 | 8.8 | 46.6 | 16.7 |
| 0 3 3 | 2.0961 | 43.12 | 2 | 132.3 | 5.3 | 41.2 | 13.0 |
| 1 2 6 | 2.0611 | 43.89 | 2 | 109.0 | 3.5 | 41.0 | 12.5 |
| −2 2 2 | 2.0579 | 43.96 | 2 | 60.6 | 1.1 | 42.1 | 13.2 |
| 1 1 −6 | 2.0403 | 44.36 | 2 | 76.9 | 1.7 | 43.5 | 13.8 |
| 1 0 7 | 2.0403 | 44.36 | 2 | 93.6 | 2.5 | 44.3 | 14.3 |
| −1 3 1 | 2.0173 | 44.90 | 2 | 61.1 | 1.0 | 41.4 | 12.3 |
| 0 2 6 | 2.0164 | 44.92 | 2 | 98.7 | 2.7 | 50.3 | 18.1 |
| −1 2 5 | 2.0046 | 45.20 | 2 | 64.2 | 1.1 | 51.2 | 18.5 |
| 3 −1 1 | 2.0024 | 45.25 | 2 | 175.9 | 8.4 | 64.2 | 29.1 |
| 3 2 0 | 1.9975 | 45.37 | 2 | 103.4 | 2.9 | 47.0 | 15.6 |
| 3 2 3 | 1.9689 | 46.06 | 2 | 202.9 | 10.8 | 66.8 | 30.5 |
| 1 3 −3 | 1.9499 | 46.54 | 2 | 192.4 | 9.5 | 49.3 | 16.4 |
| 3 −1 3 | 1.9157 | 47.42 | 2 | 169.4 | 7.0 | 44.5 | 12.9 |
| 2 3 4 | 1.8892 | 48.13 | 2 | 153.8 | 5.6 | 44.1 | 12.4 |
| −1 3 3 | 1.8813 | 48.34 | 2 | 125.6 | 3.7 | 40.8 | 10.5 |
| 1 0 −7 | 1.8766 | 48.47 | 2 | 175.1 | 7.1 | 57.4 | 20.7 |
| 2 0 7 | 1.8641 | 48.82 | 2 | 70.4 | 1.1 | 47.9 | 14.2 |
| −3 1 2 | 1.8636 | 48.83 | 2 | 194.6 | 8.7 | 46.1 | 13.2 |
| 3 −1 4 | 1.8298 | 49.79 | 2 | 49.8 | 0.5 | 42.0 | 10.6 |
| −1 2 6 | 1.8173 | 50.16 | 2 | 173.5 | 6.5 | 51.4 | 15.7 |
| 0 2 7 | 1.8062 | 50.49 | 2 | 117.4 | 2.9 | 44.1 | 11.4 |
| 3 2 5 | 1.7914 | 50.94 | 2 | 130.3 | 3.5 | 46.3 | 12.4 |
| 0 0 8 | 1.7900 | 50.98 | 2 | 196.9 | 8.0 | 77.9 | 35.0 |
| 2 3 5 | 1.7857 | 51.11 | 2 | 121.4 | 3.0 | 49.2 | 13.9 |
| 2 3 −3 | 1.7696 | 51.61 | 2 | 166.5 | 5.6 | 61.7 | 21.6 |
| 0 1 8 | 1.7604 | 51.90 | 2 | 210.3 | 8.8 | 68.4 | 26.2 |
| 1 −3 4 | 1.7558 | 52.04 | 2 | 194.4 | 7.5 | 42.3 | 10.0 |
| 3 −1 5 | 1.7288 | 52.92 | 2 | 167.7 | 5.4 | 43.3 | 10.2 |
| 3 3 0 | 1.7219 | 53.15 | 2 | 80.5 | 1.2 | 45.3 | 11.1 |
| 3 −2 1 | 1.7183 | 53.27 | 2 | 165.8 | 5.2 | 50.5 | 13.7 |
| 3 −2 0 | 1.7140 | 53.41 | 2 | 162.9 | 5.0 | 56.5 | 17.1 |
| 1 4 0 | 1.7091 | 53.58 | 2 | 277.9 | 14.3 | 89.9 | 43.0 |
| 0 3 6 | 1.6985 | 53.94 | 2 | 111.4 | 2.3 | 56.6 | 16.8 |
| 1 −1 8 | 1.6883 | 54.29 | 2 | 202.8 | 7.4 | 46.9 | 11.5 |
| 3 3 −1 | 1.6766 | 54.70 | 2 | 150.6 | 4.0 | 45.1 | 10.5 |
| 0 4 2 | 1.6728 | 54.84 | 2 | 165.0 | 4.8 | 56.9 | 16.6 |
| 1 0 −8 | 1.6661 | 55.08 | 2 | 94.3 | 1.5 | 45.7 | 10.6 |
| 4 1 3 | 1.6569 | 55.41 | 2 | 161.5 | 4.5 | 49.8 | 12.5 |
| 4 0 2 | 1.6559 | 55.45 | 2 | 202.5 | 7.0 | 66.3 | 22.2 |
| 3 1 7 | 1.6415 | 55.97 | 2 | 161.4 | 4.4 | 46.7 | 10.8 |
| −1 1 8 | 1.6259 | 56.56 | 2 | 132.7 | 2.9 | 47.3 | 10.9 |
| 2 2 −6 | 1.6225 | 56.69 | 2 | 171.6 | 4.8 | 49.2 | 11.8 |
| 4 1 −1 | 1.6204 | 56.77 | 2 | 220.2 | 7.9 | 56.7 | 15.6 |
| −2 3 3 | 1.6142 | 57.00 | 2 | 159.4 | 4.1 | 73.5 | 26.1 |
| 1 4 4 | 1.6109 | 57.13 | 2 | 171.7 | 4.7 | 77.1 | 28.6 |
| 4 2 1 | 1.6071 | 57.28 | 2 | 168.3 | 4.5 | 57.4 | 15.7 |
| 3 −2 4 | 1.5968 | 57.68 | 2 | 161.0 | 4.1 | 70.6 | 23.6 |
| 2 −1 8 | 1.5758 | 58.53 | 2 | 138.3 | 2.9 | 56.3 | 14.7 |
| −3 2 3 | 1.5734 | 58.63 | 2 | 130.2 | 2.6 | 49.9 | 11.5 |
| 4 2 4 | 1.5534 | 59.46 | 2 | 71.6 | 0.8 | 47.3 | 10.1 |
| 1 3 −6 | 1.5491 | 59.64 | 2 | 127.9 | 2.4 | 75.5 | 25.7 |
| 1 2 9 | 1.5127 | 61.23 | 2 | 119.7 | 2.0 | 53.7 | 12.5 |
| 1 4 −4 | 1.4819 | 62.64 | 2 | 149.6 | 2.9 | 66.7 | 18.6 |
| 3 4 3 | 1.4641 | 63.49 | 2 | 124.0 | 1.9 | 57.3 | 13.5 |
| 4 3 3 | 1.4578 | 63.79 | 2 | 148.2 | 2.8 | 63.8 | 16.6 |
| −3 3 1 | 1.4404 | 64.66 | 2 | 173.1 | 3.6 | 89.6 | 32.0 |
| 4 2 −3 | 1.4323 | 65.07 | 2 | 104.0 | 1.3 | 52.4 | 10.9 |
| 0 1 10 | 1.4207 | 65.67 | 2 | 141.6 | 2.4 | 61.9 | 15.0 |
| 4 1 −4 | 1.4203 | 65.69 | 2 | 92.1 | 1.0 | 54.0 | 11.4 |
| 3 −3 3 | 1.4137 | 66.03 | 2 | 132.8 | 2.1 | 67.4 | 17.6 |
| 3 −1 8 | 1.4130 | 66.07 | 2 | 127.7 | 1.9 | 56.0 | 12.1 |
| −2 4 1 | 1.4044 | 66.53 | 2 | 169.3 | 3.3 | 66.3 | 16.8 |
| 1 4 −5 | 1.4030 | 66.60 | 2 | 102.8 | 1.2 | 56.0 | 12.0 |
| 4 3 5 | 1.3933 | 67.13 | 2 | 140.5 | 2.2 | 67.5 | 17.3 |
| 1 3 9 | 1.3788 | 67.93 | 2 | 142.0 | 2.2 | 51.8 | 10.0 |
| 4 3 −2 | 1.3739 | 68.20 | 2 | 160.8 | 2.8 | 55.4 | 11.4 |
| 1 0 −10 | 1.3582 | 69.10 | 2 | 88.4 | 0.8 | 65.4 | 15.6 |
| 4 1 −5 | 1.3441 | 69.93 | 2 | 183.3 | 3.5 | 83.7 | 25.1 |

### Limits

As a test, six supercells were drawn from the harmonic phonons' own distribution of displacements, with zero-point motion. This is the rms force that the harmonic constants miss in them, as a share of the whole, at the first of 100, 300 and 600 K where it passes 40%. The test's supercell is smaller than the phonons', and has harmonic constants of its own. A large share need not shift an element's mean frequency much.

| T (K) | All atoms of S45 | O | Sr | Mo | Sn |
| --- | --- | --- | --- | --- | --- |
| 600 | 46% | 51% | 55% | 38% | 36% |

Texture, absorption, anomalous scattering and diffuse scattering are left out. With the force constants interpolated between the supercell's own wave vectors, S45 has imaginary modes down to 0.23i THz, which are left out of any sum that meets them. At q = (1/8, 0, 0) in the conventional cell's reciprocal axes, interpolation gives 0.23i THz, and a supercell that holds that wave vector gives 0.28 THz. So that mode is an artefact of the interpolation. In S45 46% of the rms force at 600 K isn't harmonic, so its values at that temperature and above are rough. No separate long-range electric term is added to the phonons, so the splitting of longitudinal from transverse optical modes is missing at Γ and rough near it.

The expansion behind the warm cell proved to hang on the size of the strains used to find it, so that cell and its lines' angles are rough.

## Local structure and the atoms' vibrations of polymorph S45

The phonons here are calculated in the learned interatomic potential that was used for the structure search.

Total scattering and X-ray absorption fine structure see distances between atoms, blurred by vibration. Neighbours tend to move together, so the blur is less than their separate motions would give. For two atoms joined by the unit vector d, the mean square relative displacement is σ² = d·U₁·d + d·U₂·d − 2⟨(d·u₁)(d·u₂)⟩, where U is an atom's own mean square displacement and the last term is summed over all the phonons with their phases.

### Polymorph S45

The phonons are the learned potential's, from a supercell of 2440 atoms and a mesh of 10×10×4 wave vectors. Distances are those of its static structure, with no thermal expansion.

#### Near contacts

Each row is a set of contacts that symmetry makes equal, in the first shell of its two elements. Two elements are listed if their shortest distance is within 1.25 times the larger of their nearest-neighbour distances. A shell ends at the widest gap in their distances that begins within 1.35 times the shortest. σ² is in Å². The last column is the share of the two atoms' separate motion at 300 K that their moving together removes.

| Pair | Length (Å) | In the primitive cell | σ² at 20 K | σ² at 100 K | σ² at 200 K | σ² at 300 K | σ² at 450 K | σ² at 600 K | Correlation |
| --- | --- | --- | --- | --- | --- | --- | --- | --- | --- |
| Sr–O | 2.431 | 1 | 0.0030 | 0.0035 | 0.0048 | 0.0064 | 0.0089 | 0.0115 | 78% |
| Sr–O | 2.459 | 1 | 0.0037 | 0.0041 | 0.0055 | 0.0073 | 0.0103 | 0.0134 | 76% |
| Sr–O | 2.479 | 1 | 0.0038 | 0.0043 | 0.0058 | 0.0077 | 0.0108 | 0.0140 | 67% |
| Sr–O | 2.483 | 1 | 0.0037 | 0.0043 | 0.0059 | 0.0080 | 0.0112 | 0.0146 | 61% |
| Sr–O | 2.485 | 1 | 0.0041 | 0.0047 | 0.0066 | 0.0090 | 0.0127 | 0.0166 | 76% |
| Sr–O | 2.493 | 1 | 0.0032 | 0.0039 | 0.0055 | 0.0074 | 0.0105 | 0.0137 | 63% |
| Sr–O | 2.494 | 1 | 0.0039 | 0.0046 | 0.0065 | 0.0087 | 0.0123 | 0.0160 | 74% |
| Sr–O | 2.512 | 1 | 0.0037 | 0.0046 | 0.0068 | 0.0094 | 0.0134 | 0.0176 | 68% |
| Sr–O | 2.525 | 1 | 0.0037 | 0.0047 | 0.0071 | 0.0099 | 0.0141 | 0.0185 | 70% |
| Sr–O | 2.531 | 1 | 0.0042 | 0.0050 | 0.0070 | 0.0094 | 0.0134 | 0.0175 | 67% |
| Sr–O | 2.539 | 1 | 0.0042 | 0.0051 | 0.0075 | 0.0103 | 0.0146 | 0.0192 | 67% |
| Sr–O | 2.549 | 1 | 0.0041 | 0.0052 | 0.0078 | 0.0108 | 0.0155 | 0.0203 | 62% |
| Sr–O | 2.554 | 1 | 0.0046 | 0.0056 | 0.0082 | 0.0112 | 0.0160 | 0.0210 | 69% |
| Sr–O | 2.567 | 1 | 0.0035 | 0.0047 | 0.0072 | 0.0099 | 0.0142 | 0.0187 | 55% |
| Sr–O | 2.573 | 1 | 0.0043 | 0.0055 | 0.0083 | 0.0115 | 0.0166 | 0.0218 | 60% |
| Sr–O | 2.578 | 1 | 0.0043 | 0.0057 | 0.0088 | 0.0122 | 0.0177 | 0.0232 | 62% |
| Sr–O | 2.650 | 1 | 0.0046 | 0.0068 | 0.0113 | 0.0160 | 0.0234 | 0.0308 | 45% |
| Sr–O | 2.708 | 1 | 0.0065 | 0.0125 | 0.0222 | 0.0324 | 0.0480 | 0.0636 | 40% |
| Sr–O | 2.736 | 1 | 0.0051 | 0.0077 | 0.0125 | 0.0178 | 0.0259 | 0.0342 | 32% |
| Mo–O | 1.712 | 1 | 0.0013 | 0.0013 | 0.0013 | 0.0014 | 0.0015 | 0.0017 | 96% |
| Mo–O | 1.715 | 1 | 0.0013 | 0.0013 | 0.0013 | 0.0014 | 0.0015 | 0.0017 | 96% |
| Mo–O | 1.716 | 1 | 0.0013 | 0.0013 | 0.0013 | 0.0013 | 0.0015 | 0.0016 | 95% |
| Mo–O | 1.720 | 1 | 0.0013 | 0.0013 | 0.0013 | 0.0014 | 0.0015 | 0.0017 | 96% |
| Mo–O | 1.724 | 1 | 0.0013 | 0.0013 | 0.0013 | 0.0014 | 0.0015 | 0.0017 | 95% |
| Mo–O | 1.724 | 1 | 0.0013 | 0.0013 | 0.0013 | 0.0014 | 0.0015 | 0.0017 | 95% |
| Mo–O | 1.726 | 1 | 0.0014 | 0.0014 | 0.0014 | 0.0014 | 0.0015 | 0.0017 | 95% |
| Mo–O | 1.727 | 1 | 0.0013 | 0.0014 | 0.0014 | 0.0014 | 0.0016 | 0.0018 | 96% |
| Mo–O | 1.733 | 1 | 0.0014 | 0.0014 | 0.0014 | 0.0014 | 0.0016 | 0.0018 | 95% |
| Mo–O | 1.734 | 1 | 0.0014 | 0.0014 | 0.0014 | 0.0014 | 0.0015 | 0.0017 | 96% |
| Mo–O | 1.740 | 1 | 0.0014 | 0.0014 | 0.0014 | 0.0015 | 0.0016 | 0.0018 | 94% |
| Mo–O | 1.743 | 1 | 0.0014 | 0.0014 | 0.0014 | 0.0014 | 0.0016 | 0.0018 | 95% |
| Mo–O | 1.754 | 1 | 0.0014 | 0.0014 | 0.0015 | 0.0015 | 0.0017 | 0.0020 | 92% |
| Mo–O | 1.756 | 1 | 0.0014 | 0.0015 | 0.0015 | 0.0016 | 0.0018 | 0.0020 | 93% |
| Mo–O | 1.770 | 1 | 0.0015 | 0.0015 | 0.0015 | 0.0015 | 0.0017 | 0.0020 | 91% |
| Mo–O | 1.773 | 1 | 0.0015 | 0.0015 | 0.0015 | 0.0016 | 0.0018 | 0.0020 | 91% |
| Mo–O | 1.783 | 1 | 0.0014 | 0.0015 | 0.0015 | 0.0016 | 0.0018 | 0.0021 | 93% |
| Mo–O | 1.794 | 1 | 0.0015 | 0.0015 | 0.0015 | 0.0016 | 0.0018 | 0.0021 | 93% |
| Mo–O | 1.796 | 1 | 0.0014 | 0.0014 | 0.0015 | 0.0016 | 0.0018 | 0.0021 | 93% |
| Mo–O | 1.797 | 1 | 0.0015 | 0.0015 | 0.0016 | 0.0017 | 0.0019 | 0.0022 | 94% |
| Mo–O | 1.802 | 1 | 0.0015 | 0.0015 | 0.0016 | 0.0016 | 0.0019 | 0.0022 | 90% |
| Mo–O | 1.803 | 1 | 0.0015 | 0.0015 | 0.0016 | 0.0017 | 0.0019 | 0.0022 | 93% |
| Mo–O | 1.811 | 1 | 0.0015 | 0.0016 | 0.0016 | 0.0017 | 0.0020 | 0.0023 | 95% |
| Mo–O | 1.813 | 1 | 0.0016 | 0.0016 | 0.0017 | 0.0018 | 0.0021 | 0.0025 | 91% |
| Mo–O | 1.815 | 1 | 0.0016 | 0.0016 | 0.0016 | 0.0017 | 0.0020 | 0.0023 | 93% |
| Mo–O | 1.822 | 1 | 0.0016 | 0.0017 | 0.0017 | 0.0019 | 0.0022 | 0.0026 | 90% |
| Mo–O | 1.825 | 1 | 0.0016 | 0.0016 | 0.0016 | 0.0018 | 0.0020 | 0.0024 | 93% |
| Mo–O | 1.890 | 1 | 0.0019 | 0.0020 | 0.0021 | 0.0024 | 0.0030 | 0.0036 | 88% |
| Sn–O | 2.001 | 1 | 0.0020 | 0.0021 | 0.0023 | 0.0027 | 0.0034 | 0.0042 | 87% |
| Sn–O | 2.014 | 1 | 0.0021 | 0.0021 | 0.0024 | 0.0028 | 0.0036 | 0.0044 | 85% |
| Sn–O | 2.017 | 1 | 0.0020 | 0.0021 | 0.0024 | 0.0028 | 0.0036 | 0.0045 | 85% |
| Sn–O | 2.019 | 1 | 0.0022 | 0.0022 | 0.0024 | 0.0028 | 0.0036 | 0.0044 | 85% |
| Sn–O | 2.022 | 1 | 0.0020 | 0.0021 | 0.0024 | 0.0029 | 0.0038 | 0.0048 | 85% |
| Sn–O | 2.028 | 1 | 0.0022 | 0.0023 | 0.0025 | 0.0030 | 0.0038 | 0.0047 | 84% |
| Sn–O | 2.034 | 1 | 0.0022 | 0.0023 | 0.0025 | 0.0030 | 0.0038 | 0.0047 | 80% |
| Sn–O | 2.034 | 1 | 0.0022 | 0.0022 | 0.0025 | 0.0030 | 0.0038 | 0.0048 | 83% |
| Sn–O | 2.038 | 1 | 0.0022 | 0.0023 | 0.0027 | 0.0032 | 0.0042 | 0.0052 | 78% |
| Sn–O | 2.041 | 1 | 0.0022 | 0.0023 | 0.0026 | 0.0031 | 0.0040 | 0.0050 | 84% |
| Sn–O | 2.042 | 1 | 0.0023 | 0.0024 | 0.0027 | 0.0031 | 0.0040 | 0.0050 | 83% |
| Sn–O | 2.044 | 1 | 0.0021 | 0.0022 | 0.0026 | 0.0032 | 0.0041 | 0.0052 | 84% |

Where a shell is narrow, a measurement sees its thermal σ² and the static variance of its lengths added together. By kind, and split at any gap of over 0.2 Å, these are:

| Pair | Contacts in the primitive cell | Mean length (Å) | Static variance (Å²) | Thermal σ² at 20 K (Å²) | At 300 K | Range of lengths (Å) | Range of σ² at 300 K |
| --- | --- | --- | --- | --- | --- | --- | --- |
| Sr–O | 19 | 2.545 | 0.0061 | 0.0041 | 0.0113 | 2.431 to 2.736 | 0.0064 to 0.0324 |
| Mo–O | 28 | 1.768 | 0.0019 | 0.0014 | 0.0016 | 1.712 to 1.890 | 0.0013 to 0.0024 |
| Sn–O | 12 | 2.028 | 0.0002 | 0.0021 | 0.0030 | 2.001 to 2.044 | 0.0027 to 0.0032 |

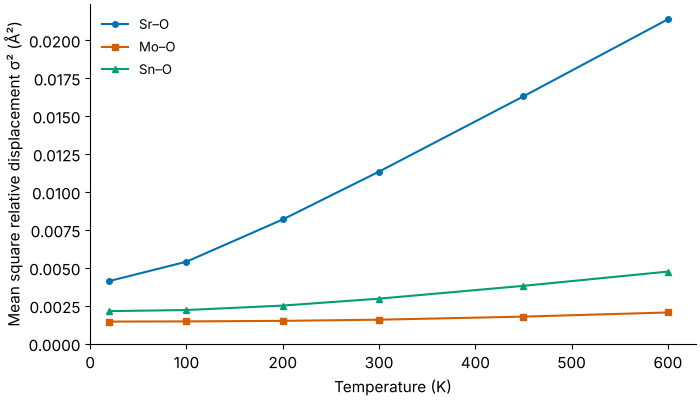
The mean σ² of each kind of near contact in S45. A stiff bond has a small value that rises slowly.

#### Pair distribution

Every pair within 13.5 Å adds a Gaussian of variance σ² at its distance. With ρᵢⱼ(r) the pairs of two elements per Å and per atom, each counted from both of its atoms, ρ the atoms per Å³ and w an element's weight, G(r) = Σ wᵢ·wⱼ·ρᵢⱼ(r)/(⟨w⟩²·r) − 4πr·ρ. Here ρ = 1/16.583. For X-rays w is taken as the atomic number, and for neutrons it is the natural element's scattering length in pymatgen's table. At 300 K, in 1/Å²:

| r (Å) | X-rays | neutrons |
| --- | --- | --- |
| 1.20 | −0.91 | −0.91 |
| 1.30 | −0.99 | −0.99 |
| 1.40 | −1.06 | −1.06 |
| 1.50 | −1.14 | −1.14 |
| 1.60 | −1.20 | −1.19 |
| 1.70 | 2.11 | 2.29 |
| 1.80 | 2.80 | 3.01 |
| 1.90 | −0.79 | −0.80 |
| 2.00 | 0.78 | 0.37 |
| 2.10 | −0.54 | −0.73 |
| 2.20 | −1.63 | −1.63 |
| 2.30 | −1.59 | −1.56 |
| 2.40 | −1.11 | −0.95 |
| 2.50 | −0.66 | −0.31 |
| 2.60 | −0.94 | −0.33 |
| 2.70 | −1.20 | 0.30 |
| 2.80 | −1.05 | 1.89 |
| 2.90 | −1.03 | 2.34 |
| 3.00 | −1.38 | 0.96 |
| 3.10 | −1.74 | −0.44 |
| 3.20 | −1.84 | −0.95 |
| 3.30 | −1.43 | −1.04 |
| 3.40 | −0.52 | −0.95 |
| 3.50 | 0.33 | −0.85 |
| 3.60 | 1.32 | −0.66 |
| 3.70 | 1.68 | −0.46 |
| 3.80 | 2.18 | −0.15 |
| 3.90 | 1.57 | 0.02 |
| 4.00 | 2.02 | 0.57 |
| 4.10 | 2.34 | 0.82 |
| 4.20 | 1.70 | 0.53 |
| 4.30 | 0.78 | 0.21 |
| 4.40 | 0.05 | −0.05 |
| 4.50 | −0.25 | −0.13 |
| 4.60 | −0.34 | −0.18 |
| 4.70 | −0.54 | −0.28 |
| 4.80 | −0.62 | −0.14 |
| 4.90 | −0.57 | 0.07 |
| 5.00 | −0.49 | 0.17 |
| 5.10 | −0.24 | 0.42 |
| 5.20 | −0.04 | 0.76 |
| 5.30 | −0.08 | 0.87 |
| 5.40 | −0.28 | 0.71 |
| 5.50 | −0.39 | 0.44 |
| 5.60 | −0.49 | 0.16 |
| 5.70 | −0.73 | −0.11 |
| 5.80 | −0.84 | −0.30 |
| 5.90 | −0.68 | −0.53 |
| 6.00 | −0.41 | −0.75 |
| 6.10 | −0.33 | −0.89 |
| 6.20 | −0.49 | −0.92 |
| 6.30 | −0.47 | −0.80 |
| 6.40 | −0.35 | −0.60 |
| 6.50 | −0.33 | −0.41 |
| 6.60 | 0.02 | −0.13 |
| 6.70 | 1.05 | 0.38 |
| 6.80 | 2.29 | 0.91 |
| 6.90 | 2.27 | 0.98 |
| 7.00 | 0.90 | 0.56 |
| 7.10 | −0.07 | 0.24 |
| 7.20 | −0.12 | 0.19 |
| 7.30 | 0.27 | 0.29 |
| 7.40 | 0.45 | 0.37 |
| 7.50 | 0.37 | 0.40 |
| 7.60 | 0.10 | 0.34 |
| 7.70 | −0.28 | 0.15 |
| 7.80 | −0.56 | −0.06 |
| 7.90 | −0.59 | −0.17 |
| 8.00 | −0.56 | −0.19 |

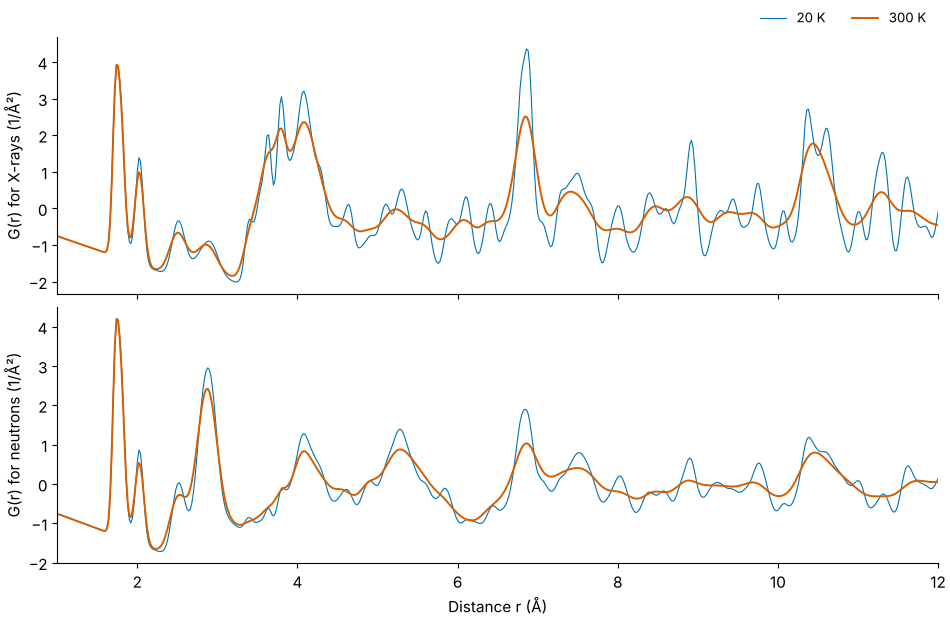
The reduced pair distribution function of S45 at 20 and 300 K, weighted for X-rays and for neutrons. The peaks' widths come from harmonic vibration alone, with no instrument's blur.

#### Kinetic energies and isotopes

An atom's kinetic energy K is half of its share of every mode's energy, and its mean force constant is its mass times its mean square angular frequency. K exceeds the classical 3kT/2 by an amount that, when hot, goes as the force constant over the mass, so among one element's sites the stiffest draws the heavy isotopes most. Modes too soft to count elsewhere are given their classical energy here. For a nominal isotope one unit heavier than the element's mean mass m, whether or not it has one, ln β = (K/kT − 3/2)/(m + 1), to first order in the mass. For the first site below at 300 K that is (55.977/25.852 − 1.5)/(16.00 + 1) = 39.14×10⁻³. Between two phases at equilibrium the difference of their 1000 ln β is the vibrational part of the fractionation, per thousand. In the heaviest elements the nucleus's size matters more.

| Element | Atoms | Nearest neighbour (Å) | K at 20 K (meV) | K at 300 K | K at 600 K | Force constant (N/m) | 1000 ln β at 300 K | At 600 K |
| --- | --- | --- | --- | --- | --- | --- | --- | --- |
| O | 1 | 1.825 | 41.578 | 55.977 | 87.303 | 261 | 39.14 | 11.09 |
| O | 1 | 1.724 | 39.419 | 56.143 | 87.712 | 276 | 39.51 | 11.56 |
| O | 1 | 1.796 | 39.895 | 56.163 | 87.669 | 274 | 39.56 | 11.51 |
| O | 1 | 1.754 | 40.180 | 55.653 | 87.257 | 261 | 38.40 | 11.04 |
| O | 1 | 1.720 | 40.335 | 56.528 | 87.921 | 281 | 40.39 | 11.79 |
| O | 1 | 1.756 | 40.755 | 55.741 | 87.262 | 261 | 38.60 | 11.04 |
| O | 1 | 1.743 | 39.731 | 55.759 | 87.362 | 265 | 38.64 | 11.16 |
| O | 1 | 1.770 | 40.949 | 55.737 | 87.221 | 259 | 38.59 | 11.00 |
| O | 1 | 1.734 | 40.621 | 56.455 | 87.809 | 277 | 40.22 | 11.67 |
| O | 1 | 1.803 | 41.703 | 56.170 | 87.471 | 266 | 39.58 | 11.28 |
| O | 1 | 1.715 | 39.652 | 56.364 | 87.869 | 280 | 40.02 | 11.73 |
| O | 1 | 1.890 | 41.777 | 54.766 | 86.335 | 231 | 36.38 | 9.99 |
| O | 1 | 1.773 | 40.452 | 55.306 | 86.955 | 252 | 37.61 | 10.69 |
| O | 1 | 1.815 | 41.993 | 56.190 | 87.401 | 263 | 39.62 | 11.20 |
| O | 1 | 1.716 | 40.087 | 57.055 | 88.348 | 295 | 41.59 | 12.28 |
| O | 1 | 1.811 | 41.673 | 56.171 | 87.444 | 265 | 39.58 | 11.25 |
| O | 1 | 1.724 | 39.076 | 56.225 | 87.801 | 279 | 39.70 | 11.66 |
| O | 1 | 1.712 | 41.922 | 57.222 | 88.323 | 292 | 41.97 | 12.25 |
| O | 1 | 1.727 | 39.399 | 56.116 | 87.674 | 274 | 39.45 | 11.51 |
| O | 1 | 1.797 | 43.502 | 57.488 | 88.281 | 288 | 42.58 | 12.20 |
| O | 1 | 1.813 | 41.888 | 56.308 | 87.551 | 268 | 39.89 | 11.37 |
| O | 1 | 1.822 | 43.045 | 56.503 | 87.530 | 266 | 40.33 | 11.35 |
| O | 1 | 1.794 | 40.952 | 56.507 | 87.828 | 278 | 40.34 | 11.69 |
| O | 1 | 1.733 | 39.968 | 56.134 | 87.644 | 273 | 39.49 | 11.48 |
| O | 1 | 1.802 | 42.632 | 56.752 | 87.798 | 275 | 40.90 | 11.65 |
| O | 1 | 1.726 | 39.345 | 55.919 | 87.542 | 271 | 39.00 | 11.36 |
| O | 1 | 1.783 | 41.067 | 56.528 | 87.840 | 278 | 40.39 | 11.70 |
| O | 1 | 1.740 | 38.975 | 55.352 | 87.142 | 259 | 37.71 | 10.91 |
| Sr | 1 | 2.431 | 12.572 | 40.473 | 78.419 | 121 | 0.74 | 0.19 |
| Sr | 1 | 2.483 | 11.137 | 40.074 | 78.214 | 92 | 0.57 | 0.14 |
| Sr | 1 | 2.512 | 11.200 | 40.039 | 78.196 | 89 | 0.55 | 0.14 |
| Mo | 1 | 1.724 | 27.300 | 49.323 | 83.596 | 973 | 4.21 | 1.20 |
| Mo | 1 | 1.734 | 27.704 | 49.434 | 83.663 | 984 | 4.25 | 1.22 |
| Mo | 1 | 1.715 | 27.196 | 49.350 | 83.624 | 979 | 4.22 | 1.21 |
| Mo | 1 | 1.712 | 26.832 | 48.800 | 83.277 | 921 | 4.00 | 1.14 |
| Mo | 1 | 1.716 | 27.768 | 49.552 | 83.747 | 1000 | 4.30 | 1.24 |
| Mo | 1 | 1.743 | 27.010 | 49.217 | 83.534 | 963 | 4.17 | 1.19 |
| Mo | 1 | 1.720 | 27.334 | 49.263 | 83.561 | 968 | 4.18 | 1.20 |
| Sn | 1 | 2.001 | 19.676 | 43.169 | 79.850 | 439 | 1.42 | 0.37 |
| Sn | 1 | 2.017 | 19.727 | 43.135 | 79.829 | 435 | 1.41 | 0.37 |

### Limits

As a test, six supercells were drawn from the harmonic phonons' own distribution of displacements, with zero-point motion. This is the rms force that the harmonic constants miss in them, as a share of the whole, at the first of 100, 300 and 600 K where it passes 40%. The test's supercell is smaller than the phonons', and has harmonic constants of its own. A large share need not shift an element's mean frequency much.

| T (K) | All atoms of S45 | O | Sr | Mo | Sn |
| --- | --- | --- | --- | --- | --- |
| 600 | 46% | 51% | 55% | 38% | 36% |

The motion is harmonic, so the peaks are symmetric. These values have no error bar of their own. With the force constants interpolated between the supercell's own wave vectors, S45 has imaginary modes down to 0.23i THz, which are left out of any sum that meets them. At q = (1/8, 0, 0) in the conventional cell's reciprocal axes, interpolation gives 0.23i THz, and a supercell that holds that wave vector gives 0.28 THz. So that mode is an artefact of the interpolation. In S45 46% of the rms force at 600 K isn't harmonic, so its values at that temperature and above are rough. No separate long-range electric term is added to the phonons, so the splitting of longitudinal from transverse optical modes is missing at Γ and rough near it.

## Optical properties of Sr3Sn2Mo7O28 in polymorph S45

It is one ordered structure, in space group P1.

#### Set-up

The cell has 40 atoms, and these vectors in Å, which fix the axes x, y and z and all fractional coordinates: a₁ = (6.7779, 0.0279, -0.0085); a₂ = (1.0451, 6.8192, 0.0116); a₃ = (2.5442, 1.0551, 14.2678). The ground state is that of r²SCAN+rVV10 in VASP, at 600 eV on a 3×3×2 mesh, with 324 valence electrons.

```
       N       E                     dE             d eps       ncg     rms          rms(c)
DAV:   1    -0.547900144797E+03   -0.54790E+03   -0.81859E+00  7584   0.230E+01    0.157E+01
DAV:   2    -0.547882117585E+03    0.18027E-01   -0.65791E-01  7664   0.654E+00    0.849E+00
DAV:   3    -0.547882396606E+03   -0.27902E-03   -0.16406E-01  7632   0.446E+00    0.927E-01
DAV:   4    -0.547872363893E+03    0.10033E-01   -0.43252E-02  7464   0.161E+00    0.614E-01
DAV:   5    -0.547873046328E+03   -0.68243E-03   -0.89617E-03  7824   0.612E-01    0.515E-01
DAV:   6    -0.547873115014E+03   -0.68686E-04   -0.13695E-03  7248   0.322E-01    0.276E-01
DAV:   7    -0.547872939602E+03    0.17541E-03   -0.11654E-03  7448   0.361E-01    0.855E-02
DAV:   8    -0.547872931583E+03    0.80193E-05   -0.21709E-04  6720   0.846E-02    0.542E-02
DAV:   9    -0.547872927119E+03    0.44643E-05   -0.96401E-06  3104   0.426E-02
   1 F= -.54787293E+03 E0= -.54787293E+03  d E =-.275156E-61
```

Its density was then held while many empty bands were found on other meshes. ε₂ is the sum of the squared dipoles of all the vertical transitions at each energy, integrated by tetrahedra, and ε₁ follows from it by the Kramers–Kronig relation. This treats electrons and holes as independent, so it has no excitons, no local fields and no transitions that need a phonon. These are the optical run's main settings.

```
ENCUT = 600
NBANDS = 353
ISMEAR = -5
SIGMA = 0.03
METAGGA = R2SCAN
LUSE_VDW = True
BPARAM = 11.95
CPARAM = 0.0093
ICHARG = 11
LOPTICS = True
OMEGAMAX = 120
NEDOS = 12001
CSHIFT = 1e-06
```

#### Convergence

On the 3×3×1 mesh VASP's real part begins with the static tensor:

```
  frequency dependent      REAL DIELECTRIC FUNCTION (independent particle, no local field effects) density-density
     E(ev)        X           Y           Z          XY          YZ          ZX
    0.000000    3.876651    3.918711    3.870719   -0.015972    0.049502   -0.045352
```

On the 4×4×2 mesh VASP's real part begins with the static tensor:

```
  frequency dependent      REAL DIELECTRIC FUNCTION (independent particle, no local field effects) density-density
     E(ev)        X           Y           Z          XY          YZ          ZX
    0.000000    3.817749    3.864871    3.825763   -0.018955    0.054278   -0.032594
```

| Mesh | Distinct points | Bands | Complete to (eV) | Least direct gap (eV) | ε₁(0) along x | Along y | Along z | Mean |
| --- | --- | --- | --- | --- | --- | --- | --- | --- |
| 3×3×1 | 5 | 360 | 25.95 | 3.871 | 3.877 | 3.919 | 3.871 | 3.889 |
| 4×4×2 | 20 | 368 | 26.36 | 3.826 | 3.818 | 3.865 | 3.826 | 3.836 |

A run is complete up to its top band's lowest level, measured from the valence top. VASP rounds the number of bands up to suit its processors, so two meshes can have unlike numbers. The finer mesh is the one used from here on. As a check, the static limit was also summed directly from the dipoles at the mesh's points, as ε = 1 + (8π e²/V) Σ w r²/ΔE, where r² is the squared dipole as a mean over x, y and z, with e² = 14.400 eV Å, V = 659.09 Å³ and w each point's weight with its spins. That gives 3.834, against 3.836 from VASP. Up to 23 eV, where both runs are complete, this sum is 3.676 on the coarser mesh and 3.676 on the finer. The table shows how this sum and the oscillator strengths build up with the transitions' energy.

| Up to (eV) | ε₁(0) so far | Electrons' worth of strength |
| --- | --- | --- |
| 4 | 1.001 | 0.01 |
| 5 | 1.287 | 3.05 |
| 6 | 1.818 | 10.53 |
| 7 | 2.090 | 16.04 |
| 8 | 2.468 | 26.25 |
| 9 | 2.803 | 37.73 |
| 10 | 3.022 | 47.13 |
| 11 | 3.168 | 54.75 |
| 12 | 3.251 | 60.00 |
| 14 | 3.364 | 69.09 |
| 16 | 3.451 | 78.43 |
| 18 | 3.523 | 88.35 |
| 20 | 3.587 | 99.28 |
| 22 | 3.646 | 111.83 |
| 24 | 3.710 | 128.10 |
| 26 | 3.758 | 142.30 |
| 28 | 3.783 | 150.93 |
| 30 | 3.793 | 154.93 |
| all | 3.834 | 186.73 |

A complete set of bands would give about the cell's 324 electrons, so 137 are missing, all in transitions above 26.36 eV. One electron's strength at the energy ΔE adds (4π e² ħ²/mV)/ΔE² = 2.09 eV²/ΔE² to the static permittivity. So the permittivity here is too low, by at most 137 × 2.09/26.36² = 0.41, and by less as far as those transitions lie higher.

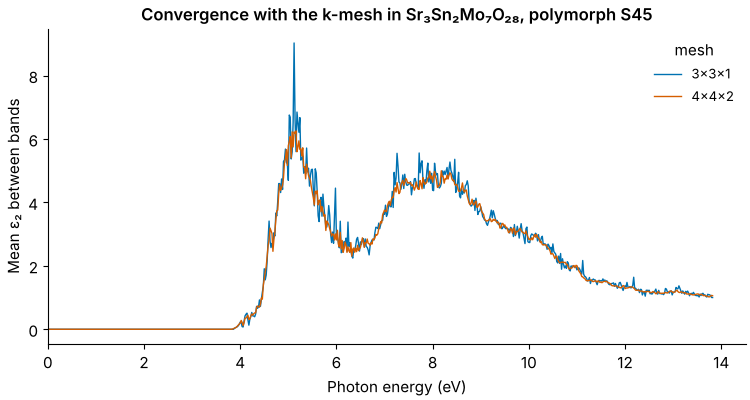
The mean ε₂ of transitions between bands on each k-mesh, as calculated, with no shift and no further smoothing.

#### The gap

The band edges were sought on the finer mesh and in a further run at the held density, at Γ and at the band edges' own points. These are VASP's levels in eV round the gap, where the edges and the least direct gap lie.

```
 k-point     2 :       0.5000    0.2500    0.0000
  band No.  band energies     occupation
    161       0.5742      2.00000
    162       0.7361      2.00000
    163       4.6306      0.00000
    164       4.8233      0.00000
 k-point     1 :       0.5000    0.0000    0.5000
  band No.  band energies     occupation
    161       0.6133      2.00000
    162       0.7147      2.00000
    163       4.5407      0.00000
    164       4.8158      0.00000
```

So r²SCAN+rVV10 has the valence top at (0.5, 0.25, 0) and the conduction bottom at (0.5, 0, 0.5), and its gap is 4.5407 − 0.7361 = 3.805 eV. The least direct gap is 3.826 eV, at (0.5, 0, 0.5).

A semilocal functional tends to make gaps too narrow, so the levels were calculated again in the hybrid HSE06. A gap needs fewer k-points than a spectrum does. It was run at 500 eV on a 2×2×1 mesh, with the band edges' own points added at no weight where the mesh lacks them. r²SCAN was run first with the same settings and no rVV10, to give the starting orbitals and a gap to compare with.

```
 k-point     5 :       0.5000    0.2500    0.0000
  band No.  band energies     occupation
    161       0.5871      2.00000
    162       0.7488      2.00000
    163       4.6494      0.00000
    164       4.8411      0.00000
 k-point     6 :       0.5000    0.0000    0.5000
  band No.  band energies     occupation
    161       0.6263      2.00000
    162       0.7279      2.00000
    163       4.5593      0.00000
    164       4.8336      0.00000
```

Its gap is 4.5593 − 0.7488 = 3.811 eV, and its least direct gap among these few points 3.831 eV. The hybrid then took these settings and cycles.

```
ENCUT = 500
NBANDS = 192
GGA = PE
LHFCALC = True
HFSCREEN = 0.20787
PRECFOCK = Fast
```

```
       N       E                     dE             d eps       ncg     rms          rms(c)
DAV:   1    -0.405876537638E+03   -0.40588E+03   -0.55152E+00  3936   0.150E+01    0.586E+00
DAV:   2    -0.405893789453E+03   -0.17252E-01   -0.48852E-01  4544   0.500E+00    0.612E+00
DAV:   3    -0.405873106971E+03    0.20682E-01   -0.81326E-02  4176   0.145E+00    0.569E+00
DAV:   4    -0.405872517299E+03    0.58967E-03   -0.21717E-02  4520   0.785E-01    0.461E+00
DAV:   5    -0.405870152517E+03    0.23648E-02   -0.29952E-03  2256   0.420E-01    0.349E+00
DAV:   6    -0.405869420072E+03    0.73244E-03   -0.24883E-03  1952   0.336E-01    0.264E+00
DAV:   7    -0.405869189769E+03    0.23030E-03   -0.93340E-04  1512   0.470E-01
   1 F= -.40586919E+03 E0= -.40586919E+03  d E =-.933881E-45
```

These are its levels at every point that was run.

```
 k-point     1 :       0.0000    0.0000    0.0000
  band No.  band energies     occupation
    161      -0.1372      2.00000
    162      -0.0115      2.00000
    163       5.0269      0.00000
    164       5.1495      0.00000
 k-point     2 :       0.5000    0.0000    0.0000
  band No.  band energies     occupation
    161      -0.1162      2.00000
    162       0.0145      2.00000
    163       4.9013      0.00000
    164       5.1478      0.00000
 k-point     3 :       0.0000    0.5000    0.0000
  band No.  band energies     occupation
    161      -0.1525      2.00000
    162      -0.0048      2.00000
    163       5.1282      0.00000
    164       5.2424      0.00000
 k-point     4 :       0.5000    0.5000    0.0000
  band No.  band energies     occupation
    161      -0.1622      2.00000
    162       0.0130      2.00000
    163       5.1019      0.00000
    164       5.2110      0.00000
 k-point     5 :       0.5000    0.2500    0.0000
  band No.  band energies     occupation
    161      -0.1445      2.00000
    162       0.0250      2.00000
    163       4.9841      0.00000
    164       5.1760      0.00000
 k-point     6 :       0.5000    0.0000    0.5000
  band No.  band energies     occupation
    161      -0.1048      2.00000
    162       0.0052      2.00000
    163       4.8861      0.00000
    164       5.1666      0.00000
```

The valence top lies at (0.5, 0.25, 0) and the conduction bottom at (0.5, 0, 0.5), so the gap is 4.8861 − 0.0250 = 4.861 eV. Among these points the least direct gap is 4.881 eV, at (0.5, 0, 0.5). At the same settings the hybrid thus changes the gap by +1.051 eV. Those settings, with no rVV10, a lower cutoff and fewer points, take the gap from r²SCAN+rVV10's 3.805 to 3.811 eV, which no error bar here covers. Against the gap of the spectrum's own bands, HSE06's lies 4.8611 − 3.8046 = 1.0565 eV higher. Moving all their empty levels up by that puts their least direct gap at 3.826 + 1.057 = 4.88 eV.

For an error bar both were run again on a 1×1×1 mesh. First r²SCAN, then HSE06:

```
 k-point     2 :       0.5000    0.2500    0.0000
  band No.  band energies     occupation
    161       0.5924      2.00000
    162       0.7560      2.00000
    163       4.6505      0.00000
    164       4.8374      0.00000
 k-point     3 :       0.5000    0.0000    0.5000
  band No.  band energies     occupation
    161       0.6324      2.00000
    162       0.7335      2.00000
    163       4.5609      0.00000
    164       4.8311      0.00000
```

```
 k-point     2 :       0.5000    0.2500    0.0000
  band No.  band energies     occupation
    161      -0.0877      2.00000
    162       0.0800      2.00000
    163       4.9733      0.00000
    164       5.1634      0.00000
 k-point     3 :       0.5000    0.0000    0.5000
  band No.  band energies     occupation
    161      -0.0855      2.00000
    162       0.0183      2.00000
    163       4.8783      0.00000
    164       5.1577      0.00000
```

Here the gaps are 4.5609 − 0.7560 = 3.805 eV and 4.8783 − 0.0800 = 4.798 eV, so the hybrid's change is +0.993 eV. HSE06's gaps on the two meshes differ by |4.8611 − 4.7983| = 0.0628 eV.

Heavy atoms' orbitals make up part of the band edges, so r²SCAN was also run with spinors and spin–orbit coupling, self-consistently on a 2×2×1 mesh with the band edges' own points added. Without the coupling it gave edges that are already printed above. These are the edges with it, where each level holds one electron.

```
 k-point     5 :       0.5000    0.2500    0.0000
  band No.  band energies     occupation
    321       0.5826      1.00000
    322       0.5911      1.00000
    323       0.7471      1.00000
    324       0.7498      1.00000
    325       4.6361      0.00000
    326       4.6531      0.00000
    327       4.8285      0.00000
    328       4.8420      0.00000
 k-point     6 :       0.5000    0.0000    0.5000
  band No.  band energies     occupation
    321       0.6262      1.00000
    322       0.6262      1.00000
    323       0.7276      1.00000
    324       0.7276      1.00000
    325       4.5551      0.00000
    326       4.5553      0.00000
    327       4.8283      0.00000
    328       4.8285      0.00000
```

The gap goes from 4.5593 − 0.7488 = 3.811 eV to 4.5551 − 0.7498 = 3.805 eV, a change of -0.005 eV. Added to HSE06's gap, that gives 4.86 eV. The spectrum below leaves the coupling out.

#### Which transitions are allowed

A transition's oscillator strength along an axis is f = ΔE |r|² / (ħ²/2m), with r the dipole between its two states, read from VASP's file WAVEDER. It is added up over degenerate levels, for one spin. ħ²/2m is 3.810 eV Å². Here and below, physical constants are CODATA's. V1 is the highest filled band and C1 the lowest empty one. Here a transition counts as allowed if f reaches 0.05 along some axis, as forbidden if it stays under 0.001, and as weak in between. These are the lowest at the points of the further run, among those from at most the 11 highest filled bands to at most the 7 lowest empty ones, with r²SCAN+rVV10's own energies.

At (0.5, 0, 0.5):

| ΔE (eV) | From | To | r² along x, y, z (Å²) | f along x | f along y | f along z | Kind |
| --- | --- | --- | --- | --- | --- | --- | --- |
| 3.826 | V1 (O p 95%) | C1 (Mo d 58% and O p 26%) | 0.0041, 0.0005, 0.0128 | 0.0041 | 0.0005 | 0.0128 | weak |
| 3.927 | V2 (O p 96%) | C1 (Mo d 58% and O p 26%) | 0.0000, 0.0034, 0.0121 | 0.0000 | 0.0035 | 0.0124 | weak |
| 4.004 | V3 (O p 96%) | C1 (Mo d 58% and O p 26%) | 0.0038, 0.0010, 0.0019 | 0.0040 | 0.0011 | 0.0020 | weak |
| 4.019 | V4 (O p 96%) | C1 (Mo d 58% and O p 26%) | 0.0091, 0.0002, 0.0016 | 0.0096 | 0.0002 | 0.0017 | weak |
| 4.101 | V1 (O p 95%) | C2 (Mo d 55%, O p 25% and Sn s 11%) | 0.0003, 0.0011, 0.0111 | 0.0003 | 0.0012 | 0.0120 | weak |
| 4.130 | V5 (O p 96%) | C1 (Mo d 58% and O p 26%) | 0.0591, 0.0008, 0.0085 | 0.0640 | 0.0008 | 0.0092 | allowed |
| 4.156 | V6 (O p 96%) | C1 (Mo d 58% and O p 26%) | 0.0045, 0.0141, 0.0240 | 0.0049 | 0.0154 | 0.0262 | weak |
| 4.202 | V7 (O p 96%) | C1 (Mo d 58% and O p 26%) | 0.0007, 0.0013, 0.0522 | 0.0008 | 0.0015 | 0.0576 | allowed |
| 4.203 | V2 (O p 96%) | C2 (Mo d 55%, O p 25% and Sn s 11%) | 0.0042, 0.0012, 0.0114 | 0.0046 | 0.0014 | 0.0126 | weak |
| 4.235 | V8 (O p 95%) | C1 (Mo d 58% and O p 26%) | 0.0004, 0.0182, 0.0069 | 0.0004 | 0.0202 | 0.0076 | weak |
| 4.277 | V1 (O p 95%) | C3 (Mo d 64% and O p 30%) | 0.0032, 0.0081, 0.0092 | 0.0036 | 0.0090 | 0.0103 | weak |
| 4.279 | V3 (O p 96%) | C2 (Mo d 55%, O p 25% and Sn s 11%) | 0.0033, 0.0000, 0.0033 | 0.0037 | 0.0001 | 0.0037 | weak |

At (0.5, 0.25, 0):

| ΔE (eV) | From | To | r² along x, y, z (Å²) | f along x | f along y | f along z | Kind |
| --- | --- | --- | --- | --- | --- | --- | --- |
| 3.895 | V1 (O p 96%) | C1 (Mo d 59% and O p 26%) | 0.0044, 0.0028, 0.0055 | 0.0045 | 0.0028 | 0.0057 | weak |
| 4.056 | V2 (O p 96%) | C1 (Mo d 59% and O p 26%) | 0.0052, 0.0016, 0.0036 | 0.0055 | 0.0017 | 0.0039 | weak |
| 4.087 | V1 (O p 96%) | C2 (Mo d 57%, O p 22% and Sn s 12%) | 0.0063, 0.0036, 0.0310 | 0.0067 | 0.0039 | 0.0333 | weak |
| 4.098 | V3 (O p 96%) | C1 (Mo d 59% and O p 26%) | 0.0052, 0.0009, 0.0065 | 0.0056 | 0.0009 | 0.0069 | weak |
| 4.140 | V4 (O p 96%) | C1 (Mo d 59% and O p 26%) | 0.0169, 0.0038, 0.0092 | 0.0183 | 0.0041 | 0.0100 | weak |
| 4.210 | V5 (O p 95%) | C1 (Mo d 59% and O p 26%) | 0.0340, 0.0008, 0.0180 | 0.0376 | 0.0008 | 0.0198 | weak |
| 4.248 | V1 (O p 96%) | C3 (Mo d 65% and O p 29%) | 0.0004, 0.0048, 0.0019 | 0.0005 | 0.0054 | 0.0022 | weak |
| 4.249 | V2 (O p 96%) | C2 (Mo d 57%, O p 22% and Sn s 12%) | 0.0024, 0.0014, 0.0153 | 0.0026 | 0.0016 | 0.0170 | weak |
| 4.259 | V6 (O p 96%) | C1 (Mo d 59% and O p 26%) | 0.0078, 0.0010, 0.0130 | 0.0087 | 0.0011 | 0.0145 | weak |
| 4.291 | V3 (O p 96%) | C2 (Mo d 57%, O p 22% and Sn s 12%) | 0.0094, 0.0039, 0.0007 | 0.0106 | 0.0044 | 0.0008 | weak |
| 4.299 | V1 (O p 96%) | C4 (Mo d 67% and O p 27%) | 0.0049, 0.0002, 0.0018 | 0.0055 | 0.0002 | 0.0021 | weak |
| 4.304 | V7 (O p 95%) | C1 (Mo d 59% and O p 26%) | 0.0061, 0.0033, 0.0043 | 0.0068 | 0.0037 | 0.0049 | weak |

At Γ:

| ΔE (eV) | From | To | r² along x, y, z (Å²) | f along x | f along y | f along z | Kind |
| --- | --- | --- | --- | --- | --- | --- | --- |
| 3.972 | V1 (O p 96%) | C1 (Mo d 56% and O p 29%) | 0.0032, 0.0060, 0.0224 | 0.0033 | 0.0062 | 0.0233 | weak |
| 4.091 | V1 (O p 96%) | C2 (Mo d 61% and O p 26%) | 0.0062, 0.0091, 0.0256 | 0.0067 | 0.0097 | 0.0274 | weak |
| 4.093 | V2 (O p 96%) | C1 (Mo d 56% and O p 29%) | 0.0134, 0.0136, 0.0148 | 0.0144 | 0.0146 | 0.0159 | weak |
| 4.191 | V3 (O p 96%) | C1 (Mo d 56% and O p 29%) | 0.0065, 0.0027, 0.0044 | 0.0072 | 0.0030 | 0.0049 | weak |
| 4.207 | V1 (O p 96%) | C3 (Mo d 69% and O p 26%) | 0.0000, 0.0001, 0.0023 | 0.0000 | 0.0001 | 0.0025 | weak |
| 4.212 | V2 (O p 96%) | C2 (Mo d 61% and O p 26%) | 0.0019, 0.0159, 0.0025 | 0.0021 | 0.0175 | 0.0028 | weak |
| 4.221 | V4 (O p 94%) | C1 (Mo d 56% and O p 29%) | 0.0170, 0.0020, 0.0219 | 0.0189 | 0.0022 | 0.0243 | weak |
| 4.266 | V5 (O p 96%) | C1 (Mo d 56% and O p 29%) | 0.0191, 0.0022, 0.0048 | 0.0214 | 0.0025 | 0.0053 | weak |
| 4.288 | V6 (O p 96%) | C1 (Mo d 56% and O p 29%) | 0.0008, 0.0018, 0.0021 | 0.0009 | 0.0020 | 0.0024 | weak |
| 4.311 | V3 (O p 96%) | C2 (Mo d 61% and O p 26%) | 0.0036, 0.0074, 0.0034 | 0.0040 | 0.0084 | 0.0039 | weak |
| 4.328 | V2 (O p 96%) | C3 (Mo d 69% and O p 26%) | 0.0062, 0.0012, 0.0065 | 0.0070 | 0.0014 | 0.0074 | weak |
| 4.341 | V4 (O p 94%) | C2 (Mo d 61% and O p 26%) | 0.0018, 0.0065, 0.0021 | 0.0020 | 0.0074 | 0.0024 | weak |

The lowest transition, at (0.5, 0, 0.5), goes from O p 95% to Mo d 58% and O p 26%. It is weak, with f = 0.013 along z. The lowest allowed one at the points listed lies 0.304 eV higher, at (0.5, 0, 0.5).

#### The spectrum

These are rows of VASP's imaginary part, every 0.1 eV and then every 0.5, on the 4×4×2 mesh, from just under the gap, before any shift.

```
  frequency dependent IMAGINARY DIELECTRIC FUNCTION (independent particle, no local field effects) density-density
     E(ev)      X         Y         Z        XY        YZ        ZX
    3.600000    0.000000    0.000000    0.000000    0.000000    0.000000    0.000000
    3.700000    0.000000    0.000000    0.000000    0.000000    0.000000    0.000000
    3.800000    0.000000    0.000000    0.000000    0.000000    0.000000    0.000000
    3.900000    0.037996    0.022525    0.081317   -0.005661    0.037920   -0.015587
    4.000000    0.070180    0.137429    0.381098    0.032689    0.211301    0.026599
    4.100000    0.233075    0.161143    0.709514    0.065320    0.265146    0.125567
    4.200000    0.449482    0.118120    0.423959   -0.040757    0.123348   -0.039289
    4.300000    0.473394    0.277593    0.909409   -0.023667    0.184451    0.013903
    4.400000    0.490149    0.782325    0.736596    0.062354    0.194486    0.064764
    4.500000    1.118597    1.408709    2.123669   -0.080437    0.390181    0.046172
    4.600000    2.007858    2.715795    3.489404   -0.348771    1.056035   -0.087260
    4.700000    2.828276    2.898885    3.128703   -0.002740    0.413528    0.193308
    4.800000    4.291359    4.382474    4.540131   -0.775130    1.235129   -1.033558
    4.900000    5.643470    4.926343    3.914651   -0.997927    0.265951   -0.502026
    5.000000    5.688931    6.615685    5.360906   -0.771141   -0.874246   -0.786171
    5.100000    5.181355    6.427167    5.111616   -0.602573   -0.245703   -0.593046
    5.200000    6.097647    5.572335    4.788506   -0.026558   -0.150839    0.497336
    5.300000    6.793741    5.797499    5.472193   -0.520195   -0.258041    1.527479
    5.400000    5.503745    4.840871    5.014232   -0.256094    0.071157    0.556455
    5.500000    4.823842    4.300077    4.355509    0.485973   -0.126429    0.080024
    5.600000    4.358107    4.290882    4.359207    0.170230   -0.093714    0.052476
    5.700000    3.702412    4.146192    4.029592    0.048105   -0.350281   -0.232862
    5.800000    3.146542    3.858453    3.598392    0.213805   -0.272442   -0.176452
    5.900000    2.843232    3.192262    2.726099    0.126489   -0.211647   -0.121910
    6.000000    3.027791    2.684541    2.066218   -0.418491   -0.027785    0.082357
    6.100000    2.250520    2.528467    2.448447   -0.055083    0.076538   -0.236419
    6.200000    2.544803    2.600960    2.825586   -0.001268    0.106969   -0.173247
    6.300000    2.704065    3.019657    2.803286   -0.002806    0.033316   -0.081689
    6.400000    2.363977    2.694824    2.685015    0.188684    0.128036    0.114423
    6.500000    2.353574    2.749084    2.570033    0.329638    0.011414   -0.179821
    6.600000    2.521411    2.805070    2.930316    0.383139    0.154992   -0.097563
    6.700000    2.440122    2.908321    2.581072    0.262531    0.012783    0.008313
    6.800000    2.628049    3.157560    2.933352    0.288982    0.225667   -0.058768
    6.900000    3.080784    3.396660    3.394909    0.228701    0.319234   -0.166496
    7.000000    3.538603    3.865630    4.014625    0.092726    0.458721   -0.369327
    7.100000    4.191607    3.999130    4.031083    0.045812    0.404727   -0.360639
    7.200000    5.044883    4.019910    4.259086    0.012032    0.360850   -0.316516
    7.300000    4.273165    4.409333    4.163747   -0.006593    0.241475   -0.314193
    7.400000    4.580252    4.526914    4.338786   -0.122331    0.318722   -0.134847
    7.500000    4.568749    4.904082    4.480614    0.019062    0.235791   -0.125493
    7.600000    4.171668    4.628788    4.361363    0.450815    0.318241    0.089865
    7.700000    4.461619    4.418218    4.394756    0.260049    0.253947   -0.094391
    7.800000    5.170829    4.875595    4.506145    0.397610    0.071730   -0.102383
    7.900000    5.135832    4.895305    4.609243    0.216568   -0.036177   -0.033015
    8.000000    4.864616    4.665589    4.244692    0.358808   -0.226189   -0.069263
    8.100000    4.554609    4.439220    4.283063    0.302632   -0.284562   -0.228698
    8.200000    4.781227    5.020997    4.367859    0.017013   -0.112669   -0.111932
    8.300000    4.832480    5.496740    4.496503    0.482935   -0.269721   -0.514930
    8.400000    4.663445    4.948819    4.578224    0.250974   -0.053498   -0.446152
    8.500000    4.699751    4.930051    4.152949   -0.128254    0.070206   -0.384802
    8.600000    4.538848    4.790285    4.078999    0.160261    0.103253   -0.287921
    8.700000    4.319217    5.017949    3.991435   -0.048931    0.311580   -0.157097
    8.800000    3.767634    4.184296    3.878060   -0.231339    0.107428    0.076349
    8.900000    4.235342    4.074878    3.871112   -0.444265    0.240899    0.283005
    9.000000    4.009936    4.033114    3.418892   -0.317899   -0.037293    0.216181
    9.100000    3.661945    3.349214    3.285599   -0.083604   -0.009002    0.191825
    9.200000    3.892917    3.061000    3.453993   -0.093577    0.082860    0.378009
    9.300000    3.918832    3.143341    3.338715   -0.013807    0.070044    0.312466
    9.400000    3.527681    2.838543    3.205546    0.154463    0.071541    0.029552
    9.500000    3.319131    3.069282    3.618955    0.099393    0.083554   -0.086504
    9.600000    2.952537    2.863228    3.285778    0.200442    0.157446   -0.041907
    9.700000    3.101909    2.906065    3.487689    0.152677    0.174292    0.044629
    9.800000    2.958291    2.789329    3.738184    0.242633    0.202859    0.028751
    9.900000    2.841825    2.719719    3.497333    0.081866   -0.170606    0.037554
   10.000000    2.654416    2.639663    3.075212   -0.054242   -0.201613    0.125493
   10.100000    2.674134    2.726315    3.310376   -0.024221   -0.087471    0.175349
   10.200000    2.647083    2.722724    3.137945   -0.148969   -0.070521    0.232308
   10.300000    2.486845    2.580443    2.927807   -0.027641   -0.052004    0.104855
   10.400000    2.593537    2.388283    2.709746   -0.180956    0.099893   -0.079083
   10.500000    2.579892    2.312169    2.239408   -0.158590    0.086234    0.098360
   10.600000    2.290159    2.220302    2.063547   -0.126902    0.080899    0.067126
   10.700000    2.175341    2.199754    2.048625   -0.118101    0.006632    0.048909
   10.800000    2.154023    2.145174    1.917782   -0.051592    0.035361    0.080352
   10.900000    2.012867    2.070264    1.752760   -0.094857   -0.164685    0.102983
   11.000000    2.091215    2.082362    1.831352   -0.156748   -0.266841    0.039804
   11.100000    1.634377    1.702335    1.615302   -0.088577   -0.069759    0.047217
   11.200000    1.507407    1.550565    1.527891   -0.085740   -0.122761    0.002809
   11.300000    1.528488    1.613098    1.525713   -0.093280   -0.127809    0.026717
   11.400000    1.466801    1.614981    1.474088   -0.112987   -0.087477    0.027614
   11.500000    1.493321    1.561927    1.454044   -0.062342   -0.140492    0.040528
   11.600000    1.444056    1.591497    1.489007   -0.056228   -0.165201    0.054946
   11.700000    1.365957    1.503599    1.410144   -0.000259   -0.082713    0.026253
   11.800000    1.346885    1.412532    1.342145    0.043037   -0.096030   -0.000185
   11.900000    1.243234    1.263104    1.391482    0.001996   -0.117885    0.012333
   12.000000    1.191012    1.253386    1.366235   -0.011776   -0.066207    0.012010
   12.100000    1.343511    1.294805    1.311350    0.066233   -0.007885    0.006250
   12.200000    1.272322    1.287428    1.301382    0.047635   -0.069322    0.020547
   12.300000    1.199449    1.223750    1.182418    0.020088   -0.047692    0.009896
   12.400000    1.208618    1.166087    1.175294    0.045765   -0.013797   -0.026050
   12.500000    1.186338    1.244334    1.148883    0.069527    0.064422   -0.022613
   12.600000    1.165976    1.222817    1.099293    0.041247    0.029582   -0.002001
   12.700000    1.142307    1.286029    1.130199    0.025603    0.035872   -0.015902
   12.800000    1.053680    1.242376    1.081227   -0.024183    0.034918    0.030667
   12.900000    1.090281    1.243170    1.159909    0.066789    0.029051   -0.004663
   13.000000    1.142214    1.175617    1.127781    0.009219    0.093567   -0.013463
   13.100000    1.142923    1.250096    1.156107    0.025399    0.063799   -0.023960
   13.200000    1.088880    1.235023    1.146460   -0.010709    0.055744   -0.036513
   13.300000    1.049206    1.212330    1.084495   -0.002457    0.018829   -0.003092
   13.400000    1.028960    1.180219    1.048972    0.044225    0.004166    0.051451
   13.500000    0.991842    1.280639    1.049965    0.047742   -0.017601    0.032300
   13.600000    1.062018    1.187062    1.047657    0.073824   -0.015239    0.006000
   13.700000    0.953700    1.174917    0.993912    0.055198   -0.010624    0.031639
   13.800000    0.992706    1.164760    1.049908    0.028388   -0.014760    0.021063
   14.000000    0.959911    1.136352    1.030862    0.038288    0.004331    0.034397
   14.500000    0.972591    1.053450    1.069622    0.033451   -0.032577    0.040451
   15.000000    1.007976    1.038001    1.060136    0.036168   -0.017479    0.000725
   15.500000    1.046171    0.980895    1.067156    0.050624    0.003497   -0.001404
   16.000000    1.016125    0.973026    0.976085    0.029364   -0.025202   -0.016223
   16.500000    1.030350    0.997822    1.002940    0.057790   -0.008768   -0.028277
   17.000000    0.953701    0.951146    0.913249    0.032610    0.012935   -0.023215
   17.500000    0.925831    0.853662    0.970779   -0.000948   -0.015194    0.004521
   18.000000    1.011193    0.889571    1.042887   -0.020538   -0.000299   -0.028119
   18.500000    0.978796    0.926370    1.016690   -0.028721   -0.021259    0.000914
   19.000000    0.924556    0.909479    0.943865   -0.037894   -0.005673   -0.001065
   19.500000    0.884428    0.898149    0.916273   -0.067724   -0.024028   -0.009277
   20.000000    0.878342    0.883724    0.915650   -0.018209    0.016818   -0.013357
   20.500000    0.887673    0.864034    0.889420   -0.008979    0.010512   -0.011963
   21.000000    1.035986    1.003432    1.027963    0.000357    0.022650    0.028187
   21.500000    1.147941    1.041124    1.060652   -0.084801   -0.012239    0.022132
   22.000000    0.819373    0.759538    0.827383   -0.038477    0.012600   -0.012304
   22.500000    0.974032    1.009470    1.013264   -0.069842    0.084697   -0.031775
   23.000000    1.882866    1.602872    1.522926    0.130079   -0.087507    0.032657
   23.500000    1.159994    0.965563    1.047966   -0.008139    0.048291   -0.013271
```

Every transition under 30 eV was moved up by the 1.057 eV that brings the gap to HSE06's, with its dipole kept, and ε₁ was found again. That takes the mean static permittivity from 3.84 to 3.50, with principal values from 3.45 to 3.57.

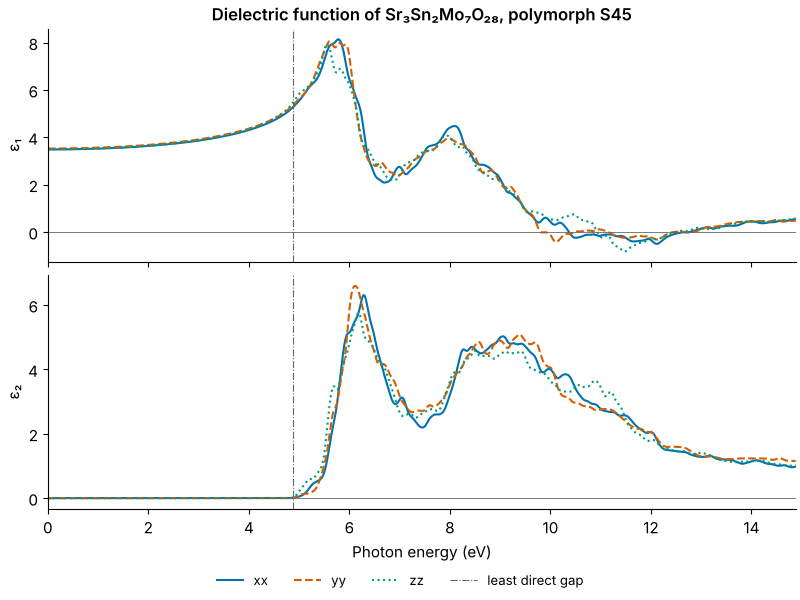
The real (top) and imaginary (bottom) diagonal parts of the dielectric tensor from independent transitions in r²SCAN+rVV10, moved up by 1.06 eV to HSE06's gap, smoothed by 0.05 eV.

The table gives the tensor that results, in the axes above, each value as a mean over 0.02 eV. The complex index is n + ik = √ε, the absorption coefficient is α = 4πk/λ, and the reflectance face on is |(√ε − 1)/(√ε + 1)|². In the table n, k and α are those of the mean of the tensor's diagonal, and R is the mean over its three principal polarisations.

| Energy (eV) | ε₁ xx | ε₁ yy | ε₁ zz | ε₁ xy | ε₁ xz | ε₁ yz | ε₂ xx | ε₂ yy | ε₂ zz | ε₂ xy | ε₂ xz | ε₂ yz | n | k | α (1/µm) | R (%) |
| --- | --- | --- | --- | --- | --- | --- | --- | --- | --- | --- | --- | --- | --- | --- | --- | --- |
| 0.0 | 3.49 | 3.53 | 3.49 | -0.01 | -0.03 | 0.04 | 0.00 | 0.00 | 0.00 | 0.00 | 0.00 | 0.00 | 1.871 | 0.000 | 0.00 | 9.2 |
| 0.5 | 3.49 | 3.53 | 3.50 | -0.01 | -0.03 | 0.04 | 0.00 | 0.00 | 0.00 | 0.00 | 0.00 | 0.00 | 1.873 | 0.000 | 0.00 | 9.2 |
| 1.0 | 3.52 | 3.56 | 3.53 | -0.02 | -0.03 | 0.05 | 0.00 | 0.00 | 0.00 | 0.00 | 0.00 | 0.00 | 1.881 | 0.000 | 0.00 | 9.3 |
| 1.5 | 3.57 | 3.61 | 3.57 | -0.02 | -0.03 | 0.05 | 0.00 | 0.00 | 0.00 | 0.00 | 0.00 | 0.00 | 1.893 | 0.000 | 0.00 | 9.5 |
| 2.0 | 3.63 | 3.68 | 3.64 | -0.02 | -0.03 | 0.05 | 0.00 | 0.00 | 0.00 | 0.00 | 0.00 | 0.00 | 1.911 | 0.000 | 0.00 | 9.8 |
| 2.5 | 3.73 | 3.78 | 3.74 | -0.02 | -0.03 | 0.05 | 0.00 | 0.00 | 0.00 | 0.00 | 0.00 | 0.00 | 1.936 | 0.000 | 0.00 | 10.2 |
| 3.0 | 3.86 | 3.91 | 3.87 | -0.02 | -0.03 | 0.06 | 0.00 | 0.00 | 0.00 | 0.00 | 0.00 | 0.00 | 1.970 | 0.000 | 0.00 | 10.7 |
| 3.5 | 4.04 | 4.10 | 4.06 | -0.03 | -0.04 | 0.07 | 0.00 | 0.00 | 0.00 | 0.00 | 0.00 | 0.00 | 2.017 | 0.000 | 0.00 | 11.4 |
| 3.9 | 4.24 | 4.30 | 4.27 | -0.04 | -0.04 | 0.08 | 0.00 | 0.00 | 0.00 | 0.00 | 0.00 | 0.00 | 2.067 | 0.000 | 0.00 | 12.1 |
| 4.0 | 4.31 | 4.37 | 4.34 | -0.04 | -0.04 | 0.09 | 0.00 | 0.00 | 0.00 | 0.00 | 0.00 | 0.00 | 2.083 | 0.000 | 0.00 | 12.3 |
| 4.1 | 4.37 | 4.43 | 4.41 | -0.04 | -0.04 | 0.09 | 0.00 | 0.00 | 0.00 | 0.00 | 0.00 | 0.00 | 2.099 | 0.000 | 0.00 | 12.6 |
| 4.2 | 4.45 | 4.51 | 4.49 | -0.04 | -0.04 | 0.10 | 0.00 | 0.00 | 0.00 | 0.00 | 0.00 | 0.00 | 2.117 | 0.000 | 0.00 | 12.8 |
| 4.3 | 4.53 | 4.59 | 4.58 | -0.05 | -0.04 | 0.10 | 0.00 | 0.00 | 0.00 | 0.00 | 0.00 | 0.00 | 2.137 | 0.000 | 0.00 | 13.1 |
| 4.4 | 4.62 | 4.68 | 4.67 | -0.05 | -0.05 | 0.11 | 0.00 | 0.00 | 0.00 | 0.00 | 0.00 | 0.00 | 2.158 | 0.000 | 0.00 | 13.4 |
| 4.5 | 4.72 | 4.79 | 4.79 | -0.05 | -0.05 | 0.12 | 0.00 | 0.00 | 0.00 | 0.00 | 0.00 | 0.00 | 2.183 | 0.000 | 0.00 | 13.8 |
| 4.6 | 4.83 | 4.90 | 4.91 | -0.06 | -0.05 | 0.14 | 0.00 | 0.00 | 0.00 | 0.00 | 0.00 | 0.00 | 2.210 | 0.000 | 0.00 | 14.2 |
| 4.7 | 4.96 | 5.04 | 5.07 | -0.06 | -0.05 | 0.15 | 0.00 | 0.00 | 0.00 | 0.00 | 0.00 | 0.00 | 2.241 | 0.000 | 0.00 | 14.7 |
| 4.8 | 5.12 | 5.20 | 5.26 | -0.07 | -0.05 | 0.18 | 0.00 | 0.00 | 0.00 | 0.00 | 0.00 | 0.00 | 2.278 | 0.000 | 0.00 | 15.2 |
| 4.9 | 5.32 | 5.40 | 5.53 | -0.07 | -0.05 | 0.24 | 0.01 | 0.00 | 0.02 | 0.00 | -0.01 | 0.01 | 2.327 | 0.002 | 0.11 | 15.9 |
| 5.0 | 5.54 | 5.64 | 5.87 | -0.06 | -0.02 | 0.32 | 0.04 | 0.07 | 0.20 | 0.01 | 0.01 | 0.11 | 2.384 | 0.022 | 1.10 | 16.7 |
| 5.1 | 5.79 | 5.75 | 5.87 | -0.13 | -0.07 | 0.13 | 0.11 | 0.14 | 0.35 | 0.06 | 0.06 | 0.20 | 2.410 | 0.041 | 2.13 | 17.1 |
| 5.2 | 6.14 | 6.10 | 6.12 | -0.18 | -0.12 | 0.15 | 0.31 | 0.17 | 0.73 | 0.05 | 0.12 | 0.25 | 2.475 | 0.081 | 4.29 | 18.1 |
| 5.3 | 6.29 | 6.49 | 6.49 | -0.19 | -0.10 | 0.19 | 0.51 | 0.29 | 0.62 | 0.01 | 0.02 | 0.16 | 2.536 | 0.094 | 5.03 | 18.9 |
| 5.4 | 6.61 | 7.16 | 6.92 | -0.18 | -0.07 | 0.22 | 0.60 | 0.52 | 0.95 | 0.04 | 0.14 | 0.13 | 2.629 | 0.131 | 7.18 | 20.3 |
| 5.5 | 7.23 | 7.56 | 7.76 | -0.37 | -0.20 | 0.41 | 0.74 | 1.04 | 1.16 | -0.08 | 0.11 | 0.17 | 2.747 | 0.178 | 9.94 | 21.9 |
| 5.6 | 7.97 | 8.24 | 7.86 | -0.49 | -0.36 | 0.54 | 1.58 | 1.69 | 2.83 | -0.22 | 0.03 | 0.66 | 2.854 | 0.356 | 20.21 | 23.8 |
| 5.7 | 7.83 | 7.34 | 6.61 | -0.12 | -0.17 | -0.53 | 2.53 | 2.88 | 3.85 | -0.44 | 0.03 | 1.02 | 2.752 | 0.561 | 32.39 | 23.9 |
| 5.8 | 8.33 | 8.21 | 7.02 | -0.70 | -0.80 | -0.15 | 3.72 | 3.36 | 3.39 | -0.16 | -0.29 | 0.65 | 2.867 | 0.609 | 35.78 | 25.1 |
| 5.9 | 7.63 | 7.46 | 6.32 | 0.07 | 0.26 | -1.22 | 4.88 | 3.90 | 4.40 | -0.80 | -0.73 | 0.44 | 2.786 | 0.788 | 47.15 | 25.7 |
| 6.0 | 6.29 | 7.50 | 6.42 | 0.24 | -0.03 | -1.05 | 4.78 | 6.47 | 5.05 | -0.36 | -0.52 | -0.21 | 2.774 | 0.980 | 59.57 | 26.9 |
| 6.1 | 5.68 | 5.39 | 5.51 | -0.12 | 0.65 | 0.26 | 5.83 | 6.58 | 5.47 | -0.88 | -0.34 | -0.40 | 2.613 | 1.140 | 70.51 | 27.3 |
| 6.2 | 5.43 | 3.99 | 4.39 | 1.09 | 0.78 | -0.14 | 5.82 | 6.54 | 6.22 | -1.11 | -0.51 | -0.03 | 2.482 | 1.248 | 78.41 | 28.1 |
| 6.3 | 3.75 | 3.43 | 3.86 | 0.48 | 0.73 | 0.03 | 6.63 | 5.83 | 4.56 | -0.19 | 0.74 | -0.56 | 2.285 | 1.242 | 79.28 | 25.7 |
| 6.4 | 2.83 | 2.96 | 3.35 | 0.60 | -0.28 | 0.02 | 5.46 | 4.80 | 4.88 | 0.05 | 0.62 | 0.00 | 2.115 | 1.193 | 77.41 | 24.1 |
| 6.5 | 2.28 | 2.82 | 2.94 | 0.79 | -0.37 | -0.17 | 5.20 | 4.66 | 4.41 | -0.08 | 0.08 | -0.47 | 2.018 | 1.179 | 77.70 | 23.4 |
| 6.6 | 2.31 | 3.25 | 2.87 | 0.03 | -0.60 | -0.04 | 4.15 | 3.83 | 4.00 | 0.08 | 0.03 | -0.19 | 1.961 | 1.019 | 68.15 | 20.3 |
| 6.7 | 2.18 | 2.90 | 2.38 | 0.22 | -0.21 | -0.12 | 3.62 | 4.35 | 4.19 | -0.08 | 0.18 | -0.02 | 1.903 | 1.065 | 72.34 | 20.4 |
| 6.8 | 2.08 | 2.46 | 2.28 | 0.42 | -0.25 | 0.03 | 3.26 | 3.87 | 3.58 | 0.09 | -0.13 | -0.20 | 1.803 | 0.990 | 68.26 | 18.5 |
| 6.9 | 2.58 | 2.36 | 2.07 | 0.13 | -0.12 | 0.14 | 2.93 | 3.67 | 3.23 | 0.17 | -0.05 | -0.38 | 1.782 | 0.919 | 64.25 | 17.0 |
| 7.0 | 2.82 | 2.30 | 2.41 | -0.08 | -0.13 | 0.31 | 3.02 | 3.23 | 2.63 | -0.01 | -0.03 | 0.01 | 1.788 | 0.828 | 58.74 | 15.5 |
| 7.1 | 2.17 | 2.54 | 2.85 | 0.44 | -0.31 | 0.32 | 2.92 | 2.77 | 2.32 | -0.02 | 0.00 | 0.03 | 1.759 | 0.759 | 54.61 | 14.4 |
| 7.2 | 2.55 | 2.78 | 2.91 | 0.29 | -0.17 | 0.31 | 2.40 | 2.54 | 2.40 | 0.15 | -0.17 | 0.10 | 1.793 | 0.683 | 49.82 | 13.3 |
| 7.3 | 2.75 | 3.12 | 3.01 | 0.26 | -0.02 | 0.15 | 2.50 | 2.80 | 2.43 | 0.07 | -0.21 | 0.22 | 1.855 | 0.694 | 51.37 | 14.0 |
| 7.4 | 3.06 | 3.25 | 3.37 | 0.41 | 0.01 | 0.10 | 2.20 | 2.81 | 2.58 | 0.19 | -0.06 | 0.12 | 1.914 | 0.662 | 49.63 | 14.2 |
| 7.5 | 3.40 | 3.39 | 3.33 | 0.31 | -0.17 | 0.01 | 2.20 | 2.80 | 2.86 | 0.14 | 0.10 | -0.10 | 1.954 | 0.670 | 50.93 | 14.8 |
| 7.6 | 3.59 | 3.32 | 3.53 | 0.17 | -0.09 | 0.27 | 2.61 | 3.17 | 2.81 | 0.53 | -0.22 | -0.15 | 1.998 | 0.717 | 55.20 | 15.9 |
| 7.7 | 3.68 | 3.51 | 3.43 | -0.01 | -0.05 | 0.20 | 2.76 | 2.84 | 2.86 | 0.33 | -0.10 | -0.03 | 2.008 | 0.703 | 54.84 | 15.8 |
| 7.8 | 3.86 | 3.72 | 3.91 | 0.00 | -0.20 | 0.29 | 2.61 | 2.90 | 2.63 | 0.11 | -0.08 | 0.09 | 2.065 | 0.658 | 51.99 | 15.9 |
| 7.9 | 4.18 | 3.76 | 4.13 | -0.08 | -0.26 | 0.25 | 2.70 | 3.09 | 3.14 | 0.27 | -0.15 | 0.24 | 2.124 | 0.700 | 56.06 | 17.1 |
| 8.0 | 4.38 | 3.99 | 4.17 | -0.14 | -0.32 | 0.15 | 3.11 | 3.53 | 3.54 | 0.25 | -0.21 | 0.36 | 2.187 | 0.776 | 62.93 | 18.7 |
| 8.1 | 4.55 | 3.86 | 3.67 | -0.14 | -0.14 | 0.10 | 3.67 | 3.72 | 3.83 | 0.02 | -0.33 | 0.34 | 2.182 | 0.857 | 70.36 | 19.6 |
| 8.2 | 4.39 | 3.76 | 3.56 | -0.07 | -0.10 | -0.07 | 4.45 | 4.05 | 3.78 | -0.08 | -0.55 | 0.30 | 2.186 | 0.936 | 77.81 | 20.6 |
| 8.3 | 3.41 | 3.87 | 3.49 | 0.01 | -0.02 | -0.01 | 4.49 | 4.20 | 4.45 | 0.03 | -0.70 | 0.23 | 2.151 | 1.018 | 85.62 | 21.5 |
| 8.4 | 3.51 | 3.47 | 3.35 | -0.06 | 0.34 | -0.03 | 4.87 | 4.49 | 4.35 | -0.21 | -0.46 | 0.26 | 2.141 | 1.067 | 90.86 | 22.2 |
| 8.5 | 2.98 | 3.16 | 2.89 | 0.26 | 0.21 | -0.15 | 4.62 | 4.78 | 4.84 | -0.04 | -0.16 | 0.42 | 2.077 | 1.143 | 98.44 | 22.9 |
| 8.6 | 2.84 | 2.55 | 2.63 | 0.44 | 0.34 | -0.24 | 4.51 | 5.11 | 4.22 | -0.06 | 0.05 | 0.42 | 2.000 | 1.153 | 100.47 | 22.6 |
| 8.7 | 2.91 | 2.55 | 2.56 | 0.16 | 0.02 | -0.30 | 4.70 | 4.35 | 4.49 | 0.20 | 0.14 | 0.28 | 1.990 | 1.133 | 99.94 | 22.2 |
| 8.8 | 2.76 | 2.64 | 2.29 | 0.24 | 0.02 | -0.42 | 4.88 | 4.52 | 4.61 | 0.40 | -0.29 | 0.11 | 1.986 | 1.176 | 104.88 | 22.9 |
| 8.9 | 2.44 | 2.37 | 2.27 | -0.11 | 0.18 | -0.44 | 4.67 | 4.88 | 4.18 | 0.33 | 0.00 | -0.12 | 1.938 | 1.182 | 106.59 | 22.7 |
| 9.0 | 2.16 | 2.09 | 2.15 | -0.06 | 0.05 | -0.28 | 5.18 | 5.04 | 4.61 | 0.39 | 0.01 | -0.04 | 1.938 | 1.275 | 116.29 | 24.4 |
| 9.1 | 1.82 | 1.68 | 2.00 | -0.09 | -0.05 | -0.20 | 5.19 | 4.85 | 4.81 | 0.36 | -0.05 | -0.24 | 1.885 | 1.312 | 120.99 | 24.9 |
| 9.2 | 1.78 | 2.09 | 1.79 | -0.24 | -0.05 | -0.03 | 4.64 | 4.63 | 4.38 | 0.11 | -0.24 | -0.16 | 1.845 | 1.233 | 114.98 | 23.3 |
| 9.3 | 1.46 | 1.57 | 1.54 | 0.08 | -0.15 | -0.05 | 4.68 | 4.76 | 4.45 | 0.28 | -0.18 | -0.06 | 1.789 | 1.294 | 121.98 | 24.3 |
| 9.4 | 1.39 | 1.24 | 1.45 | -0.26 | 0.07 | 0.19 | 4.79 | 5.21 | 4.60 | 0.37 | -0.43 | -0.07 | 1.791 | 1.359 | 129.49 | 25.6 |
| 9.5 | 0.93 | 0.93 | 0.81 | -0.46 | 0.26 | 0.17 | 4.76 | 4.89 | 4.39 | 0.22 | -0.46 | 0.18 | 1.682 | 1.392 | 134.00 | 26.3 |
| 9.6 | 0.70 | 0.75 | 0.85 | -0.29 | 0.44 | 0.00 | 4.52 | 4.63 | 3.91 | 0.03 | -0.33 | 0.01 | 1.611 | 1.351 | 131.50 | 25.5 |
| 9.7 | 0.38 | 0.50 | 0.73 | -0.34 | 0.51 | 0.08 | 4.39 | 4.85 | 3.91 | -0.07 | -0.13 | 0.05 | 1.573 | 1.392 | 136.89 | 26.6 |
| 9.8 | 0.34 | -0.18 | 0.81 | -0.37 | 0.53 | -0.13 | 3.88 | 4.44 | 3.88 | -0.24 | -0.09 | 0.21 | 1.483 | 1.370 | 136.11 | 26.6 |
| 9.9 | 0.65 | -0.05 | 0.55 | -0.20 | 0.49 | -0.08 | 3.87 | 4.13 | 3.83 | -0.32 | 0.21 | 0.17 | 1.474 | 1.338 | 134.23 | 25.8 |
| 10.0 | 0.44 | 0.07 | 0.53 | 0.03 | 0.24 | -0.27 | 3.97 | 4.06 | 3.60 | -0.30 | 0.17 | 0.04 | 1.456 | 1.331 | 134.89 | 25.4 |
| 10.1 | 0.23 | -0.54 | 0.62 | 0.17 | 0.25 | -0.06 | 3.71 | 3.61 | 3.66 | -0.12 | 0.21 | -0.05 | 1.372 | 1.335 | 136.61 | 26.3 |
| 10.2 | 0.46 | -0.26 | 0.63 | 0.09 | 0.29 | -0.01 | 3.79 | 3.21 | 3.27 | -0.04 | 0.34 | 0.07 | 1.362 | 1.257 | 129.96 | 24.3 |
| 10.3 | 0.23 | -0.01 | 0.65 | 0.15 | 0.02 | -0.10 | 3.82 | 3.19 | 3.25 | 0.00 | 0.29 | 0.05 | 1.364 | 1.253 | 130.80 | 23.9 |
| 10.4 | -0.10 | -0.11 | 0.72 | 0.14 | -0.14 | -0.06 | 3.74 | 3.05 | 3.29 | 0.04 | 0.28 | 0.01 | 1.329 | 1.264 | 133.19 | 24.4 |
| 10.5 | -0.27 | 0.10 | 0.87 | 0.02 | -0.13 | -0.06 | 3.39 | 3.01 | 3.59 | 0.01 | 0.02 | 0.08 | 1.336 | 1.246 | 132.56 | 24.2 |
| 10.6 | -0.20 | -0.01 | 0.42 | 0.07 | 0.01 | -0.06 | 3.18 | 2.95 | 3.48 | 0.15 | -0.01 | 0.12 | 1.278 | 1.252 | 134.51 | 24.5 |
| 10.7 | -0.09 | 0.02 | 0.42 | -0.06 | 0.12 | -0.15 | 2.99 | 2.82 | 3.58 | 0.20 | -0.08 | 0.12 | 1.275 | 1.228 | 133.15 | 23.8 |
| 10.8 | -0.16 | 0.07 | 0.55 | -0.04 | 0.10 | -0.18 | 2.94 | 2.89 | 3.43 | 0.22 | -0.02 | 0.14 | 1.274 | 1.212 | 132.62 | 23.4 |
| 10.9 | -0.14 | 0.01 | 0.08 | -0.27 | 0.13 | -0.39 | 2.97 | 2.67 | 3.69 | 0.12 | 0.04 | 0.07 | 1.244 | 1.251 | 138.16 | 24.6 |
| 11.0 | -0.19 | 0.11 | -0.21 | -0.26 | 0.15 | -0.21 | 2.78 | 2.86 | 3.61 | 0.06 | 0.02 | -0.20 | 1.222 | 1.261 | 140.62 | 25.2 |
| 11.1 | -0.08 | 0.06 | -0.14 | -0.18 | 0.15 | -0.07 | 2.73 | 2.77 | 2.99 | -0.06 | 0.17 | -0.11 | 1.179 | 1.200 | 135.03 | 23.9 |
| 11.2 | -0.09 | -0.07 | -0.25 | -0.17 | 0.08 | -0.07 | 2.62 | 2.75 | 3.40 | -0.13 | 0.19 | -0.16 | 1.180 | 1.237 | 140.39 | 24.9 |
| 11.3 | -0.21 | -0.20 | -0.59 | -0.08 | -0.06 | 0.00 | 2.67 | 2.64 | 2.90 | -0.02 | 0.20 | -0.15 | 1.101 | 1.243 | 142.31 | 26.0 |
| 11.4 | -0.13 | -0.23 | -0.69 | -0.21 | -0.14 | 0.07 | 2.57 | 2.53 | 2.87 | -0.11 | 0.06 | 0.03 | 1.079 | 1.231 | 142.18 | 26.2 |
| 11.5 | -0.25 | -0.26 | -0.91 | -0.06 | 0.06 | -0.07 | 2.56 | 2.42 | 2.39 | -0.14 | 0.01 | 0.08 | 1.008 | 1.221 | 142.29 | 27.2 |
| 11.6 | -0.40 | -0.18 | -0.59 | -0.01 | -0.02 | -0.08 | 2.37 | 2.19 | 2.17 | -0.11 | 0.09 | 0.12 | 0.971 | 1.155 | 135.76 | 25.6 |
| 11.7 | -0.38 | -0.18 | -0.52 | -0.04 | 0.01 | -0.20 | 2.23 | 2.09 | 1.97 | -0.14 | 0.01 | 0.02 | 0.940 | 1.116 | 132.33 | 25.1 |
| 11.8 | -0.34 | -0.17 | -0.44 | 0.01 | 0.01 | -0.17 | 2.14 | 2.18 | 2.00 | -0.12 | 0.03 | 0.01 | 0.952 | 1.107 | 132.41 | 24.5 |
| 11.9 | -0.32 | -0.17 | -0.37 | -0.04 | 0.06 | -0.31 | 1.95 | 2.05 | 1.71 | -0.09 | 0.10 | -0.14 | 0.905 | 1.053 | 126.98 | 24.2 |
| 12.0 | -0.33 | -0.25 | -0.22 | -0.03 | -0.02 | -0.21 | 2.10 | 2.06 | 1.82 | -0.17 | 0.08 | -0.25 | 0.936 | 1.067 | 129.81 | 23.8 |
| 12.1 | -0.57 | -0.35 | -0.33 | 0.06 | -0.01 | 0.02 | 1.86 | 1.88 | 1.75 | -0.15 | 0.06 | -0.16 | 0.854 | 1.071 | 131.40 | 25.5 |
| 12.2 | -0.40 | -0.25 | -0.26 | 0.05 | -0.03 | -0.08 | 1.58 | 1.68 | 1.59 | -0.10 | 0.02 | -0.13 | 0.818 | 0.987 | 122.02 | 23.6 |
| 12.3 | -0.22 | -0.08 | -0.12 | 0.04 | 0.00 | -0.04 | 1.47 | 1.58 | 1.54 | -0.09 | 0.05 | -0.16 | 0.836 | 0.916 | 114.25 | 20.7 |
| 12.4 | -0.13 | -0.02 | -0.07 | 0.06 | -0.01 | -0.02 | 1.45 | 1.57 | 1.49 | -0.11 | 0.03 | -0.10 | 0.847 | 0.888 | 111.66 | 19.4 |
| 12.5 | -0.05 | 0.01 | -0.02 | 0.11 | 0.00 | -0.04 | 1.47 | 1.63 | 1.48 | -0.11 | 0.04 | -0.13 | 0.868 | 0.879 | 111.33 | 18.5 |
| 12.6 | -0.02 | 0.06 | 0.08 | 0.12 | -0.01 | -0.01 | 1.43 | 1.60 | 1.46 | -0.04 | 0.06 | -0.12 | 0.877 | 0.854 | 109.00 | 17.5 |
| 12.7 | -0.01 | -0.02 | 0.00 | 0.14 | -0.03 | 0.05 | 1.44 | 1.53 | 1.44 | -0.03 | 0.02 | -0.15 | 0.855 | 0.859 | 110.58 | 18.1 |
| 12.8 | 0.03 | 0.01 | 0.07 | 0.11 | -0.03 | 0.04 | 1.33 | 1.44 | 1.35 | 0.03 | 0.03 | -0.08 | 0.839 | 0.817 | 105.99 | 17.1 |
| 12.9 | 0.04 | 0.01 | 0.19 | 0.05 | -0.01 | 0.04 | 1.31 | 1.36 | 1.39 | 0.04 | -0.01 | -0.11 | 0.848 | 0.800 | 104.54 | 16.4 |
| 13.0 | 0.16 | 0.16 | 0.19 | 0.07 | 0.00 | 0.09 | 1.31 | 1.31 | 1.43 | -0.01 | 0.03 | -0.05 | 0.875 | 0.771 | 101.52 | 14.8 |
| 13.1 | 0.23 | 0.19 | 0.13 | 0.10 | -0.01 | 0.08 | 1.29 | 1.25 | 1.36 | 0.03 | 0.03 | -0.05 | 0.864 | 0.752 | 99.90 | 14.5 |
| 13.2 | 0.15 | 0.21 | 0.15 | 0.04 | -0.01 | 0.02 | 1.32 | 1.34 | 1.34 | 0.05 | 0.00 | -0.06 | 0.870 | 0.767 | 102.57 | 14.8 |
| 13.3 | 0.20 | 0.24 | 0.13 | 0.05 | -0.02 | 0.11 | 1.19 | 1.27 | 1.23 | 0.05 | 0.02 | -0.03 | 0.847 | 0.726 | 97.83 | 14.1 |
| 13.4 | 0.23 | 0.26 | 0.21 | 0.07 | -0.03 | 0.10 | 1.20 | 1.24 | 1.18 | 0.04 | -0.02 | 0.00 | 0.854 | 0.705 | 95.70 | 13.3 |
| 13.5 | 0.24 | 0.37 | 0.27 | 0.04 | 0.01 | 0.10 | 1.21 | 1.20 | 1.14 | 0.05 | -0.01 | 0.03 | 0.869 | 0.680 | 92.99 | 12.3 |
| 13.6 | 0.28 | 0.38 | 0.30 | 0.01 | 0.01 | 0.03 | 1.20 | 1.17 | 1.10 | 0.08 | -0.04 | 0.03 | 0.873 | 0.663 | 91.39 | 11.6 |
| 13.7 | 0.27 | 0.40 | 0.38 | 0.00 | 0.01 | 0.05 | 1.09 | 1.19 | 1.09 | 0.02 | -0.02 | 0.03 | 0.874 | 0.642 | 89.11 | 11.0 |
| 13.8 | 0.33 | 0.41 | 0.42 | -0.01 | 0.01 | 0.03 | 1.03 | 1.22 | 1.15 | 0.00 | 0.00 | 0.02 | 0.890 | 0.637 | 89.10 | 10.5 |
| 13.9 | 0.41 | 0.42 | 0.46 | 0.06 | -0.02 | 0.04 | 1.12 | 1.24 | 1.12 | 0.00 | 0.03 | 0.02 | 0.914 | 0.634 | 89.37 | 10.1 |
| 14.0 | 0.46 | 0.44 | 0.45 | -0.01 | -0.01 | 0.06 | 1.15 | 1.26 | 1.20 | -0.01 | 0.00 | 0.10 | 0.931 | 0.647 | 91.84 | 10.3 |
| 14.1 | 0.46 | 0.50 | 0.44 | 0.04 | 0.01 | -0.02 | 1.18 | 1.23 | 1.14 | -0.01 | -0.02 | 0.05 | 0.933 | 0.634 | 90.66 | 9.8 |
| 14.2 | 0.38 | 0.47 | 0.44 | 0.03 | 0.01 | -0.01 | 1.12 | 1.20 | 1.16 | 0.02 | -0.02 | 0.07 | 0.914 | 0.636 | 91.51 | 10.1 |
| 14.3 | 0.39 | 0.46 | 0.41 | 0.05 | 0.06 | -0.04 | 1.08 | 1.25 | 1.14 | -0.01 | 0.02 | 0.04 | 0.907 | 0.635 | 92.05 | 10.2 |
| 14.4 | 0.42 | 0.46 | 0.44 | 0.07 | 0.05 | -0.03 | 1.07 | 1.17 | 1.07 | 0.03 | 0.04 | 0.01 | 0.902 | 0.611 | 89.14 | 9.7 |
| 14.5 | 0.43 | 0.54 | 0.47 | 0.05 | 0.00 | -0.04 | 0.99 | 1.20 | 1.07 | 0.04 | 0.05 | 0.01 | 0.914 | 0.595 | 87.50 | 9.1 |
| 14.6 | 0.50 | 0.42 | 0.49 | 0.05 | -0.01 | -0.02 | 0.99 | 1.23 | 1.02 | 0.05 | 0.00 | -0.01 | 0.908 | 0.596 | 88.24 | 9.1 |
| 14.7 | 0.45 | 0.47 | 0.52 | 0.02 | 0.02 | -0.01 | 1.00 | 1.14 | 1.04 | 0.06 | 0.01 | 0.00 | 0.907 | 0.584 | 87.08 | 8.8 |
| 14.8 | 0.53 | 0.47 | 0.56 | 0.01 | 0.02 | -0.01 | 0.94 | 1.15 | 0.98 | 0.03 | 0.02 | -0.01 | 0.912 | 0.560 | 84.04 | 8.1 |
| 15.0 | 0.59 | 0.53 | 0.62 | 0.01 | 0.01 | -0.01 | 0.99 | 1.13 | 1.04 | 0.07 | 0.04 | 0.02 | 0.943 | 0.558 | 84.78 | 7.7 |
| 15.5 | 0.70 | 0.55 | 0.70 | -0.01 | -0.03 | -0.04 | 0.97 | 1.06 | 0.99 | 0.04 | 0.05 | 0.00 | 0.963 | 0.523 | 82.19 | 6.7 |
| 16.0 | 0.75 | 0.57 | 0.73 | -0.03 | -0.03 | 0.00 | 1.02 | 1.08 | 1.07 | 0.05 | 0.03 | 0.01 | 0.985 | 0.537 | 87.13 | 6.9 |
| 16.5 | 0.79 | 0.62 | 0.76 | -0.02 | 0.00 | -0.04 | 1.04 | 1.02 | 1.12 | 0.05 | -0.01 | 0.03 | 1.002 | 0.529 | 88.48 | 6.6 |
| 17.0 | 0.70 | 0.63 | 0.64 | -0.01 | -0.01 | -0.06 | 1.08 | 1.00 | 1.03 | 0.02 | -0.02 | 0.00 | 0.970 | 0.534 | 91.96 | 6.9 |
| 17.5 | 0.74 | 0.68 | 0.76 | -0.04 | -0.03 | -0.02 | 1.00 | 0.99 | 0.99 | 0.05 | 0.00 | -0.01 | 0.990 | 0.502 | 89.04 | 6.0 |
| 18.0 | 0.77 | 0.67 | 0.75 | -0.04 | -0.02 | -0.01 | 0.96 | 0.92 | 0.94 | 0.00 | -0.01 | -0.03 | 0.980 | 0.479 | 87.41 | 5.6 |
| 18.5 | 0.73 | 0.71 | 0.80 | -0.03 | 0.00 | -0.04 | 0.94 | 0.88 | 0.98 | 0.01 | -0.01 | -0.01 | 0.985 | 0.474 | 88.91 | 5.4 |
| 19.0 | 0.85 | 0.78 | 0.81 | -0.06 | -0.03 | -0.04 | 0.92 | 0.89 | 0.99 | 0.02 | -0.01 | -0.02 | 1.013 | 0.461 | 88.81 | 5.0 |
| 19.5 | 0.78 | 0.76 | 0.77 | -0.07 | -0.01 | 0.00 | 1.08 | 0.99 | 1.04 | -0.03 | -0.04 | -0.10 | 1.015 | 0.511 | 100.95 | 6.1 |
| 20.0 | 0.68 | 0.71 | 0.70 | 0.02 | 0.05 | -0.02 | 0.98 | 0.90 | 1.01 | -0.07 | -0.02 | -0.05 | 0.972 | 0.497 | 100.68 | 6.0 |
| 20.5 | 0.71 | 0.74 | 0.71 | -0.07 | 0.04 | -0.01 | 0.95 | 0.97 | 0.93 | -0.03 | -0.03 | -0.03 | 0.979 | 0.486 | 100.90 | 5.7 |
| 21.0 | 0.76 | 0.72 | 0.75 | 0.01 | 0.04 | 0.00 | 0.86 | 0.84 | 0.90 | 0.01 | -0.01 | 0.00 | 0.971 | 0.447 | 95.19 | 4.9 |
| 21.5 | 0.84 | 0.79 | 0.79 | -0.02 | -0.01 | 0.03 | 0.93 | 0.88 | 0.97 | 0.00 | 0.01 | -0.01 | 1.010 | 0.460 | 100.18 | 5.0 |
| 22.0 | 0.90 | 0.83 | 0.85 | -0.04 | 0.02 | 0.03 | 1.00 | 1.06 | 1.03 | -0.01 | 0.01 | -0.04 | 1.050 | 0.491 | 109.40 | 5.5 |
| 22.5 | 0.64 | 0.61 | 0.64 | -0.03 | 0.01 | -0.02 | 1.17 | 1.10 | 1.21 | -0.10 | 0.04 | 0.00 | 0.988 | 0.588 | 134.11 | 8.1 |
| 23.0 | 0.74 | 0.65 | 0.73 | -0.02 | -0.01 | 0.04 | 0.89 | 0.88 | 0.86 | -0.06 | -0.02 | 0.03 | 0.957 | 0.460 | 107.20 | 5.3 |
| 23.5 | 0.80 | 0.83 | 0.90 | -0.04 | 0.02 | 0.03 | 1.06 | 1.00 | 1.01 | -0.10 | -0.07 | 0.07 | 1.042 | 0.491 | 116.94 | 5.5 |
| 24.0 | 0.83 | 1.06 | 1.01 | 0.11 | 0.06 | -0.09 | 1.41 | 1.37 | 1.25 | 0.11 | -0.03 | -0.03 | 1.144 | 0.587 | 142.80 | 7.5 |
| 24.5 | 0.30 | 0.39 | 0.31 | 0.02 | -0.05 | 0.03 | 1.29 | 1.11 | 1.27 | -0.05 | 0.11 | 0.04 | 0.894 | 0.684 | 169.93 | 11.8 |
| 25.0 | 0.27 | 0.48 | 0.31 | 0.07 | 0.05 | -0.02 | 1.10 | 1.12 | 1.19 | -0.05 | 0.07 | -0.04 | 0.879 | 0.648 | 164.07 | 11.1 |

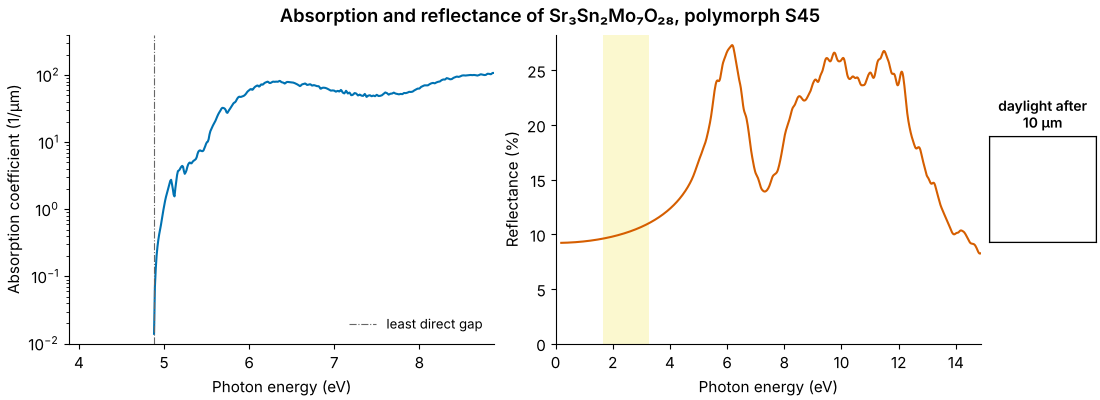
The absorption coefficient of the mean permittivity (left), and the reflectance face on as a mean over polarisations, smoothed by 0.05 eV (middle), moved up by 1.06 eV to HSE06's gap. Yellow marks the visible range. The square is the colour of daylight after 10 µm of the crystal, with no loss to reflection.

Daylight that has passed 10 µm of the crystal has the CIELAB coordinates L* 100, a* 0, b* 0, which is colourless. With no shift it has L* 100, a* 0, b* 0, which is colourless. Daylight and the eye are the CIE's standards, D65 and the observer of 1931.

These are the most prominent peaks of the mean ε₂ between bands below 15 eV, after smoothing by 0.1 eV. The shares are those of the transitions within 0.25 eV of each, by the shells on which they start and end.

| Energy (eV) | ε₂ | Largest shares |
| --- | --- | --- |
| 6.18 | 5.81 | O p → Mo d 60% and O p → O p 27% |
| 9.34 | 4.76 | O p → Mo d 43% and O p → O p 24% |

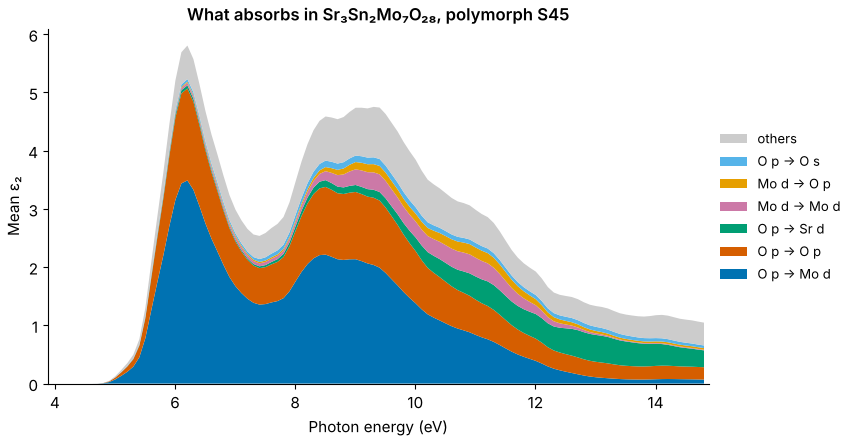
The mean ε₂, moved up by 1.06 eV to HSE06's gap, smoothed by 0.1 eV and split by the shells on which its transitions start and end. The shares are those at the coarser mesh's points, by the states' weights in the atoms' spheres.

#### Energy loss and films

A fast electron loses energy in proportion to −Im(1/ε), which peaks at a plasmon, where ε₁ passes through zero. A peak at which ε₁ stays far from zero comes from transitions between bands, and the main plasmon can lie above the range shown. Local fields, which are left out, move such peaks, and transitions above 30 eV count here only by their static part. The curve is highest near the end of its range, and isn't reliable there, since local fields can damp such a rise strongly and the calculated bands are running out.

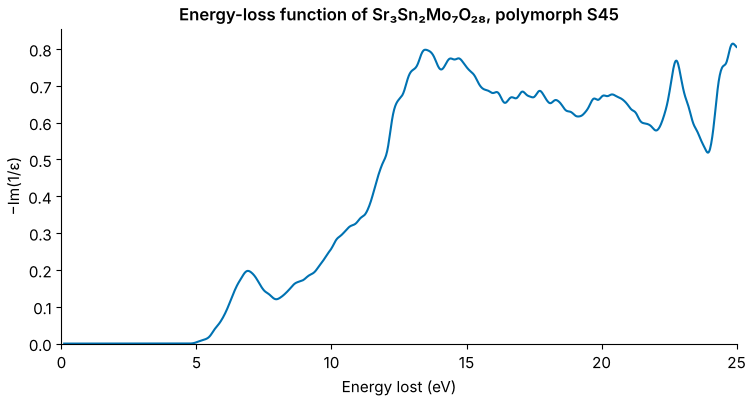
The loss function of the mean permittivity, as fast electrons would see it at small angles, moved up by 1.06 eV to HSE06's gap, smoothed by 0.1 eV.

| Peak (eV) | −Im(1/ε) | ε₁ there | ε₂ there |
| --- | --- | --- | --- |
| 13.48 | 0.80 | 0.28 | 1.19 |
| 22.76 | 0.77 | 0.54 | 0.93 |

A free-standing film of thickness d passes the share |(1 − r²) e^(iδ) / (1 − r² e^(2iδ))|² of the light, with r = (√ε − 1)/(√ε + 1) and δ = 2π √ε d/λ. The table gives it in %, for the mean permittivity.

| Wavelength (nm) | 50 nm | 200 nm | 1000 nm |
| --- | --- | --- | --- |
| 193 | 1.8 | 0.0 | 0.0 |
| 248 | 91.7 | 64.6 | 23.6 |
| 355 | 64.4 | 75.3 | 68.1 |
| 405 | 65.0 | 98.7 | 79.1 |
| 486 | 68.6 | 68.4 | 99.8 |
| 589 | 73.9 | 75.8 | 67.3 |
| 656 | 77.0 | 89.8 | 87.1 |
| 1064 | 88.7 | 77.6 | 69.0 |
| 1550 | 94.1 | 68.9 | 70.2 |
| 2500 | 97.6 | 77.3 | 69.0 |

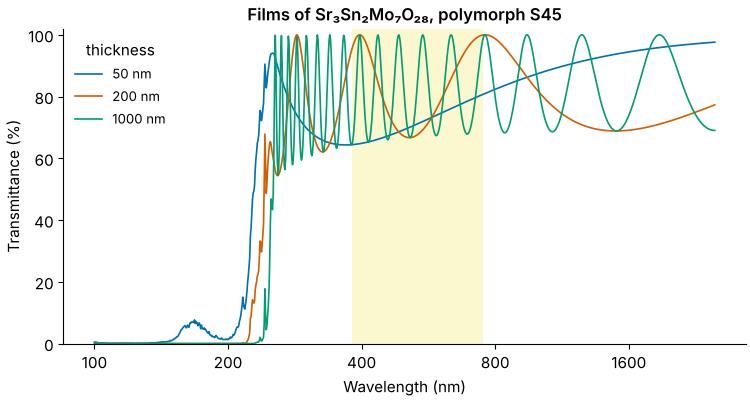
The transmittance of free-standing films of fine grains, with their interference fringes, moved up by 1.06 eV to HSE06's gap. Yellow marks the visible range.

#### Refractive index

Under the gap the principal indices are the roots of the tensor's eigenvalues, and the birefringence is the greatest less the least. The lattice's part, which lowers the index in the infrared, is left out.

| Wavelength (nm) | Least | Middle | Greatest | Mean | Birefringence |
| --- | --- | --- | --- | --- | --- |
| 355 | 2.000 | 2.007 | 2.041 | 2.016 | 0.041 |
| 405 | 1.960 | 1.968 | 1.998 | 1.975 | 0.038 |
| 486 | 1.925 | 1.933 | 1.959 | 1.939 | 0.035 |
| 589 | 1.902 | 1.910 | 1.935 | 1.915 | 0.033 |
| 656 | 1.893 | 1.901 | 1.925 | 1.906 | 0.033 |
| 1064 | 1.871 | 1.879 | 1.902 | 1.884 | 0.031 |
| 1550 | 1.864 | 1.873 | 1.895 | 1.877 | 0.031 |
| 2500 | 1.860 | 1.869 | 1.891 | 1.873 | 0.030 |
| 5000 | 1.859 | 1.867 | 1.889 | 1.872 | 0.030 |

The Abbe number is (n₅₈₉ − 1)/(n₄₈₆ − n₆₅₆) = 0.9154/0.03267 = 28. Infrared phonons and excitons, which are missing, would both lower it.

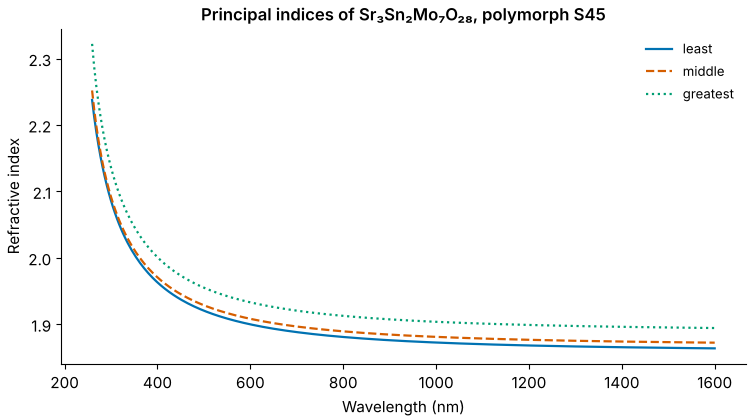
The three principal refractive indices where the crystal doesn't absorb by direct transitions, moved up by 1.06 eV to HSE06's gap. The lattice's part is left out.

Up to 3.66 eV the mean permittivity fits Sellmeier's form n² = 1.9002 + 1.6014 λ²/(λ² − 0.03276), with λ in µm, and misses by 2.9e-04 as a root mean square. From it come the group index, n − λ dn/dλ, and the dispersion of the group velocity, λ³/(2πc²) d²n/dλ². The lattice's part, which turns the dispersion negative in the infrared, is left out.

| Wavelength (nm) | Index | Group index | Dispersion (fs²/mm) |
| --- | --- | --- | --- |
| 355 | 2.016 | 2.393 | 1000 |
| 405 | 1.975 | 2.228 | 702 |
| 486 | 1.939 | 2.093 | 474 |
| 589 | 1.915 | 2.012 | 338 |
| 656 | 1.906 | 1.981 | 286 |
| 1064 | 1.884 | 1.910 | 153 |
| 1550 | 1.877 | 1.889 | 100 |
| 2500 | 1.874 | 1.878 | 61 |

#### Excitons

The gap is indirect, so this is the exciton between the two band edges, and not the one that light makes directly. The band structure's run gave the edges' curvatures along x, y and z, as inverse masses in units of the free electron's: 0.157, 0.126, 0.189 for holes and 0.388, 0.415, 0.163 for electrons. Their means are 0.157 and 0.322, so the reduced mass is μ = 1/(0.157 + 0.322) = 2.086. With the electronic permittivity ε = 3.50, the hydrogen model binds an exciton by 13.606 eV × μ/ε² = 2315 meV, at a radius of 0.529 Å × ε/μ = 0.9 Å. That radius is under 8 Å, the least at which the model is trusted here, so the number only says that the exciton is tightly bound.

#### Error bars

Each value was found again from the coarser mesh's spectrum, and with the gap raised by its own error bar. Its error bar is the root of the sum of the two changes' squares. That covers the sampling of the Brillouin zone alone. The last column has each value with r²SCAN+rVV10's own gap, and so shows how much it hangs on the functional. Neither covers excitons, local fields or the lattice's motion.

|  | Finer mesh | Coarser mesh | Gap raised by its error bar | ± | With no shift |
| --- | --- | --- | --- | --- | --- |
| Mean electronic permittivity after the shift | 3.501 | 3.552 | 3.484 | 0.053 | 3.836 |
| Least principal permittivity | 3.453 | 3.493 | 3.436 | 0.044 | 3.779 |
| Greatest principal permittivity | 3.566 | 3.616 | 3.548 | 0.053 | 3.915 |
| Mean index at 589 nm | 1.9154 | 1.9296 | 1.9097 | 0.0153 | 2.0297 |
| Birefringence at 589 nm without local fields | 0.0333 | 0.0355 | 0.0330 | 0.0023 | 0.0402 |
| Abbe number | 28.0 | 28.0 | 28.6 | 0.6 | 18.4 |
| Energy at which absorption first reaches 1 per µm (eV) | 4.994 | 5.005 | 5.056 | 0.063 | 3.953 |
| Absorption 0.5 eV above the least direct gap (1/µm) | 5.90 | 5.60 | 5.99 | 0.31 | 4.72 |
| Absorption 1 eV above the least direct gap (1/µm) | 47.77 | 47.49 | 48.27 | 0.57 | 38.89 |
| Reflectance at 589 nm (%) | 9.86 | 10.07 | 9.77 | 0.23 | 11.55 |

The error bar of HSE06's gaps is the 0.0628 eV between its two meshes, and covers the mesh alone.

#### Limits

The shift rests on HSE06. Another hybrid can give another gap, which the error bars don't cover.

The exciton's radius is too small for the hydrogen model, so its binding is only a rough size.

Local fields differ between the axes, so they can change the birefringence by far more than its error bar here. A self-consistent response to a field includes them, and this spectrum doesn't.



Further known sources of error: the limited number of empty bands.

## Carrier masses of Sr3Sn2Mo7O28 (S45)

The bands are VASP's, in r²SCAN, with a Hubbard U where the polymorph has one.

The values are those of state S45, which stands for the polymorph.

### The bands

The cell, in Å, is the one relaxed in r²SCAN+rVV10, with 40 atoms. Tensors below are in its Cartesian frame, directions in square brackets are the nearest short multiples of its vectors, within 8°, and k-points are fractions of its reciprocal vectors.

```
    6.7779     0.0279    -0.0085
    1.0451     6.8192     0.0116
    2.5442     1.0551    14.2678
```

The density was found in r²SCAN without spin–orbit coupling, in VASP, with plane waves to 500 eV on a 4×4×2 mesh. rVV10, which serves the forces, is left out.

VASP printed these iterations, with the energy, its change and the residuals:

```
       N       E                     dE             d eps       ncg     rms          rms(c)
DAV:   1    -0.558370059484E+03   -0.55837E+03   -0.78115E+00 14120   0.216E+01    0.133E+01
DAV:   2    -0.557805387661E+03    0.56467E+00   -0.25549E+00 15336   0.145E+01    0.695E+00
DAV:   3    -0.557754017047E+03    0.51371E-01   -0.40010E-01 14432   0.553E+00    0.345E+00
DAV:   4    -0.557740405125E+03    0.13612E-01   -0.71093E-02 15680   0.265E+00    0.461E-01
DAV:   5    -0.557741574219E+03   -0.11691E-02   -0.15302E-02 14880   0.528E-01    0.358E-01
DAV:   6    -0.557741680317E+03   -0.10610E-03   -0.15249E-03 13280   0.247E-01    0.267E-01
DAV:   7    -0.557741631127E+03    0.49190E-04   -0.96029E-05  6512   0.165E-01    0.130E-01
DAV:   8    -0.557741601845E+03    0.29281E-04   -0.21370E-04  7320   0.149E-01    0.331E-02
DAV:   9    -0.557741601815E+03    0.30745E-07   -0.78019E-05  6208   0.141E-01
   1 F= -.55774160E+03 E0= -.55774160E+03  d E =-.785938E-16
```

Transport needs the bands' slopes within a few kT of each edge, which a uniform mesh smooths over where a valley is narrow. So the levels were found on a 6×6×4 mesh. No band bends sharply enough near an edge to need a finer spacing there. The mesh has 76 distinct k-points. 27 valence and 15 conduction bands come within 1.2 eV of the edges, and BoltzTraP2 fitted each by a Fourier series that reaches 105 Å in real space. The density, the levels and the fit took 8676 s on 16 CPUs (Intel Xeon).

These are the levels in eV that VASP returned at those k-points, beginning with the nearest to either edge. V1 is the highest valence level and C1 the lowest conduction level.

| k | V3 | V2 | V1 | C1 | C2 | C3 |
| --- | --- | --- | --- | --- | --- | --- |
| (0.5, 0, 0.5) | 0.5502 | 0.6275 | 0.7294 | 4.5589 | 4.8341 | 5.0095 |
| (0.333, −0.333, 0) | 0.5345 | 0.6022 | 0.7486 | 4.6865 | 4.8298 | 5.0038 |
| (0.5, 0.333, 0) | 0.5456 | 0.5771 | 0.7479 | 4.6962 | 4.8548 | 4.9854 |
| (0.5, 0.167, 0) | 0.5477 | 0.6010 | 0.7476 | 4.6088 | 4.8295 | 5.0059 |
| (0.5, 0, 0.25) | 0.5497 | 0.6210 | 0.7346 | 4.5655 | 4.8263 | 5.0046 |
| (0.333, −0.333, 0.25) | 0.5434 | 0.6138 | 0.7435 | 4.6756 | 4.8416 | 5.0038 |
| (0.333, −0.167, 0) | 0.5381 | 0.6307 | 0.7433 | 4.6175 | 4.8031 | 4.9835 |
| (0.5, 0.167, 0.25) | 0.5544 | 0.6060 | 0.7425 | 4.6031 | 4.8353 | 5.0079 |
| (0.5, 0.333, 0.25) | 0.5538 | 0.5841 | 0.7420 | 4.6933 | 4.8567 | 4.9857 |
| (0.333, −0.333, −0.25) | 0.5425 | 0.6053 | 0.7411 | 4.6843 | 4.8305 | 5.0040 |
| (0.333, −0.167, 0.25) | 0.5400 | 0.6412 | 0.7404 | 4.6079 | 4.8136 | 4.9856 |
| (0.5, 0.5, 0) | 0.5433 | 0.5692 | 0.7401 | 4.7603 | 4.8664 | 4.9534 |
| (0.5, 0, 0) | 0.5488 | 0.6151 | 0.7393 | 4.5726 | 4.8176 | 5.0003 |
| (0.5, 0.167, −0.25) | 0.5396 | 0.6155 | 0.7394 | 4.6004 | 4.8404 | 5.0086 |
| (0.5, 0.333, −0.25) | 0.5411 | 0.5952 | 0.7382 | 4.6875 | 4.8667 | 4.9849 |
| (0.333, −0.333, 0.5) | 0.5525 | 0.6177 | 0.7351 | 4.6735 | 4.8421 | 5.0034 |
| (0.333, −0.167, −0.25) | 0.5525 | 0.6347 | 0.7350 | 4.6121 | 4.8074 | 4.9857 |
| (0.333, 0.5, 0) | 0.5368 | 0.5739 | 0.7349 | 4.7657 | 4.8748 | 4.9699 |
| (0.5, 0.167, 0.5) | 0.5500 | 0.6214 | 0.7334 | 4.5953 | 4.8456 | 5.0110 |
| (0.333, 0, 0.25) | 0.5357 | 0.6257 | 0.7330 | 4.5996 | 4.8311 | 4.9684 |
| (0.5, 0.5, 0.25) | 0.5445 | 0.5848 | 0.7322 | 4.7562 | 4.8745 | 4.9466 |
| (0.333, 0, 0) | 0.5414 | 0.6217 | 0.7320 | 4.6066 | 4.8226 | 4.9680 |
| (0.333, −0.167, 0.5) | 0.5541 | 0.6463 | 0.7312 | 4.6031 | 4.8173 | 4.9877 |
| (0.5, 0.333, 0.5) | 0.5544 | 0.6023 | 0.7311 | 4.6848 | 4.8685 | 4.9855 |
| (0.167, −0.333, 0.25) | 0.5139 | 0.6092 | 0.7303 | 4.7046 | 4.8517 | 4.9699 |
| (0.333, 0.5, 0.25) | 0.5423 | 0.5839 | 0.7303 | 4.7591 | 4.8851 | 4.9633 |
| (0.333, 0.167, 0) | 0.5361 | 0.5912 | 0.7290 | 4.6598 | 4.8687 | 4.9737 |
| (0.333, 0.167, 0.25) | 0.5291 | 0.5944 | 0.7283 | 4.6560 | 4.8742 | 4.9721 |
| (0.167, −0.333, 0) | 0.5060 | 0.6094 | 0.7276 | 4.7142 | 4.8430 | 4.9708 |
| (0.333, 0.5, −0.25) | 0.5431 | 0.5772 | 0.7271 | 4.7665 | 4.8749 | 4.9657 |
| (0.333, 0.333, 0) | 0.5290 | 0.5765 | 0.7269 | 4.7447 | 4.8883 | 4.9726 |
| (0.167, 0.5, 0.25) | 0.5060 | 0.5745 | 0.7256 | 4.7691 | 4.8985 | 4.9599 |
| (0.167, −0.167, 0.25) | 0.5196 | 0.6331 | 0.7256 | 4.6571 | 4.8163 | 4.9481 |
| (0.333, 0, 0.5) | 0.5529 | 0.6304 | 0.7251 | 4.5939 | 4.8365 | 4.9731 |
| (0.333, 0, −0.25) | 0.5563 | 0.6263 | 0.7242 | 4.6004 | 4.8285 | 4.9716 |
| (0.333, 0.333, 0.25) | 0.5291 | 0.5841 | 0.7236 | 4.7432 | 4.8933 | 4.9689 |
| (0.167, 0.5, 0) | 0.5017 | 0.5806 | 0.7234 | 4.7747 | 4.8876 | 4.9687 |
| (0.167, −0.333, 0.5) | 0.5149 | 0.6115 | 0.7231 | 4.7037 | 4.8529 | 4.9684 |
| (0.5, 0.5, 0.5) | 0.5529 | 0.5979 | 0.7230 | 4.7525 | 4.8830 | 4.9388 |
| (0, 0.5, 0.5) | 0.4627 | 0.5598 | 0.7226 | 4.7759 | 4.9120 | 4.9352 |
| (0.167, 0, 0.25) | 0.5194 | 0.6147 | 0.7224 | 4.6583 | 4.8239 | 4.9330 |
| (0.333, 0.5, 0.5) | 0.5514 | 0.5872 | 0.7217 | 4.7596 | 4.8857 | 4.9581 |
| (0, 0.5, 0.25) | 0.4645 | 0.5683 | 0.7212 | 4.7781 | 4.8966 | 4.9500 |
| (0.167, −0.167, 0) | 0.5115 | 0.6309 | 0.7211 | 4.6668 | 4.8081 | 4.9463 |
| (0.167, −0.333, −0.25) | 0.5060 | 0.6121 | 0.7202 | 4.7132 | 4.8441 | 4.9697 |
| (0.333, 0.167, −0.25) | 0.5492 | 0.5984 | 0.7198 | 4.6539 | 4.8766 | 4.9734 |
| (0, 0.5, 0) | 0.4631 | 0.5758 | 0.7197 | 4.7805 | 4.8870 | 4.9597 |
| (0.167, 0.5, 0.5) | 0.5022 | 0.5796 | 0.7195 | 4.7707 | 4.9003 | 4.9547 |
| (0.333, 0.167, 0.5) | 0.5465 | 0.6015 | 0.7188 | 4.6503 | 4.8818 | 4.9726 |
| (0.167, −0.167, 0.5) | 0.5248 | 0.6371 | 0.7186 | 4.6531 | 4.8191 | 4.9493 |
| (0.167, 0, 0) | 0.5098 | 0.6119 | 0.7177 | 4.6650 | 4.8163 | 4.9331 |
| (0.167, 0, 0.5) | 0.5254 | 0.6203 | 0.7173 | 4.6524 | 4.8279 | 4.9370 |
| (0.167, 0.5, −0.25) | 0.4983 | 0.5859 | 0.7172 | 4.7764 | 4.8883 | 4.9644 |
| (0, 0.333, 0.5) | 0.4709 | 0.5794 | 0.7168 | 4.7473 | 4.8862 | 4.9375 |
| (0.333, 0.333, −0.25) | 0.5428 | 0.5815 | 0.7168 | 4.7405 | 4.8975 | 4.9680 |
| (0, 0.333, −0.25) | 0.4676 | 0.5855 | 0.7157 | 4.7475 | 4.8793 | 4.9449 |
| (0, 0.333, 0.25) | 0.4749 | 0.5788 | 0.7147 | 4.7538 | 4.8764 | 4.9425 |
| (0, 0.333, 0) | 0.4723 | 0.5846 | 0.7136 | 4.7542 | 4.8706 | 4.9496 |
| (0.167, 0.333, 0.25) | 0.5043 | 0.5721 | 0.7136 | 4.7738 | 4.8997 | 4.9566 |
| (0.167, −0.167, −0.25) | 0.5170 | 0.6353 | 0.7136 | 4.6624 | 4.8111 | 4.9477 |
| (0, 0, 0.5) | 0.4859 | 0.6073 | 0.7135 | 4.6718 | 4.8192 | 4.9284 |
| (0.167, 0.167, 0.25) | 0.5128 | 0.5885 | 0.7129 | 4.7090 | 4.8661 | 4.9430 |
| (0.333, 0.333, 0.5) | 0.5443 | 0.5901 | 0.7127 | 4.7392 | 4.9035 | 4.9629 |
| (0, 0, 0.25) | 0.4877 | 0.5996 | 0.7125 | 4.6786 | 4.8133 | 4.9260 |
| (0.167, 0, −0.25) | 0.5178 | 0.6179 | 0.7123 | 4.6585 | 4.8207 | 4.9370 |
| (0, 0, 0) | 0.4908 | 0.5897 | 0.7116 | 4.6858 | 4.8069 | 4.9235 |
| (0.167, 0.333, 0) | 0.5010 | 0.5740 | 0.7111 | 4.7744 | 4.8920 | 4.9656 |
| (0, 0.167, 0.5) | 0.4780 | 0.6052 | 0.7105 | 4.6956 | 4.8405 | 4.9339 |
| (0, 0.167, −0.25) | 0.4814 | 0.6020 | 0.7099 | 4.6986 | 4.8358 | 4.9358 |
| (0.167, 0.167, 0) | 0.5073 | 0.5849 | 0.7098 | 4.7112 | 4.8595 | 4.9478 |
| (0, 0.167, 0.25) | 0.4805 | 0.5999 | 0.7084 | 4.7043 | 4.8331 | 4.9320 |
| (0, 0.167, 0) | 0.4858 | 0.5953 | 0.7080 | 4.7073 | 4.8281 | 4.9337 |
| (0.167, 0.333, 0.5) | 0.5155 | 0.5788 | 0.7075 | 4.7713 | 4.9096 | 4.9480 |
| (0.167, 0.167, 0.5) | 0.5229 | 0.5957 | 0.7073 | 4.7034 | 4.8728 | 4.9437 |
| (0.167, 0.333, −0.25) | 0.5130 | 0.5818 | 0.7047 | 4.7718 | 4.8998 | 4.9591 |
| (0.167, 0.167, −0.25) | 0.5200 | 0.5930 | 0.7037 | 4.7054 | 4.8662 | 4.9483 |

BoltzTraP2 returned 0.7534 eV for the valence band's top and 4.5590 eV for the conduction band's bottom. Their difference is a gap of 3.806 eV, against 3.803 eV in the run that relaxed the cell, which had rVV10 and other settings. A semilocal gap is too narrow, and a hybrid functional widens it by mixing in exact exchange. In separate runs in our DFT code, the dielectric-dependent hybrid of r²SCAN made this state's gap 1.914 eV wider than r²SCAN did, so for transport the two sides were moved that much further apart. That matters only for carriers that heat excites across it, and leaves the masses as they are.

A series can swing between its points, so 40 further k-points beside the edges were calculated and kept out of the fit:

| k | V1 calculated | V1 fitted | C1 calculated | C1 fitted |
| --- | --- | --- | --- | --- |
| (0.338, −0.012, 0.489) | 0.7260 | 0.7260 | 4.5905 | 4.5906 |
| (0.307, −0.009, −0.472) | 0.7234 | 0.7233 | 4.6026 | 4.6025 |
| (0.317, 0.032, 0.429) | 0.7258 | 0.7255 | 4.6069 | 4.6066 |
| (0.265, 0.059, −0.443) | 0.7174 | 0.7176 | 4.6348 | 4.6342 |
| (0.338, −0.345, −0.011) | 0.7484 | 0.7484 | 4.6927 | 4.6930 |
| (0.307, −0.342, 0.028) | 0.7460 | 0.7459 | 4.6924 | 4.6926 |
| (0.317, −0.302, −0.071) | 0.7462 | 0.7461 | 4.6734 | 4.6724 |
| (0.265, −0.274, 0.057) | 0.7413 | 0.7409 | 4.6675 | 4.6663 |
| (0.338, −0.345, 0.239) | 0.7437 | 0.7436 | 4.6819 | 4.6824 |
| (0.307, −0.342, 0.278) | 0.7407 | 0.7407 | 4.6816 | 4.6817 |
| (0.317, −0.302, 0.179) | 0.7459 | 0.7458 | 4.6646 | 4.6638 |
| (0.265, −0.274, 0.307) | 0.7368 | 0.7369 | 4.6566 | 4.6555 |
| (0.338, −0.178, −0.011) | 0.7446 | 0.7445 | 4.6199 | 4.6197 |
| (0.307, −0.175, 0.028) | 0.7414 | 0.7413 | 4.6255 | 4.6254 |
| (0.317, −0.135, −0.071) | 0.7371 | 0.7370 | 4.6145 | 4.6148 |
| (0.265, −0.108, 0.057) | 0.7326 | 0.7324 | 4.6262 | 4.6267 |
| (−0.495, −0.012, −0.011) | 0.7393 | 0.7394 | 4.5729 | 4.5729 |
| (0.474, −0.009, 0.028) | 0.7393 | 0.7393 | 4.5733 | 4.5733 |
| (0.484, 0.032, −0.071) | 0.7388 | 0.7388 | 4.5740 | 4.5741 |
| (0.432, 0.059, 0.057) | 0.7387 | 0.7388 | 4.5870 | 4.5869 |
| (−0.495, −0.012, 0.239) | 0.7347 | 0.7347 | 4.5662 | 4.5662 |
| (0.474, −0.009, 0.278) | 0.7344 | 0.7343 | 4.5650 | 4.5650 |
| (0.484, 0.032, 0.179) | 0.7376 | 0.7375 | 4.5709 | 4.5709 |
| (0.432, 0.059, 0.307) | 0.7341 | 0.7340 | 4.5784 | 4.5786 |
| (−0.495, −0.012, 0.489) | 0.7294 | 0.7294 | 4.5592 | 4.5592 |
| (0.474, −0.009, −0.472) | 0.7293 | 0.7294 | 4.5599 | 4.5599 |
| (0.484, 0.032, 0.429) | 0.7303 | 0.7304 | 4.5619 | 4.5620 |
| (0.432, 0.059, −0.443) | 0.7277 | 0.7281 | 4.5744 | 4.5747 |
| (−0.495, 0.155, −0.011) | 0.7470 | 0.7471 | 4.6032 | 4.6034 |
| (0.474, 0.158, 0.028) | 0.7455 | 0.7457 | 4.6098 | 4.6100 |
| (0.484, 0.199, −0.071) | 0.7464 | 0.7463 | 4.6243 | 4.6242 |
| (0.432, 0.226, 0.057) | 0.7432 | 0.7431 | 4.6534 | 4.6534 |
| (−0.495, 0.155, 0.489) | 0.7334 | 0.7334 | 4.5899 | 4.5900 |
| (0.474, 0.158, −0.472) | 0.7314 | 0.7316 | 4.5966 | 4.5967 |
| (0.484, 0.199, 0.429) | 0.7348 | 0.7347 | 4.6142 | 4.6139 |
| (0.432, 0.226, −0.443) | 0.7272 | 0.7275 | 4.6418 | 4.6418 |
| (−0.495, 0.322, −0.011) | 0.7488 | 0.7487 | 4.6882 | 4.6880 |
| (0.474, 0.325, 0.028) | 0.7460 | 0.7460 | 4.6977 | 4.6975 |
| (0.484, 0.365, −0.071) | 0.7432 | 0.7431 | 4.7156 | 4.7165 |
| (0.432, 0.392, 0.057) | 0.7384 | 0.7386 | 4.7438 | 4.7430 |

Over all the bands, weighted by how near each level is to its edge, the root mean square miss is 0.9 meV. The series overshoots the calculated edges by 5 meV at most.

### Valleys and band edges

A valley is a minimum of a band's distance from the gap. Minima with a barrier of under 15 meV between them count as one valley, which is placed at a point of symmetry if it holds one, and its depth is that of its lowest point. These lie within 0.3 eV of their edge. Copies are those that symmetry makes, less any that are joined in that way, and more copies or bands hold more carriers at the same energy.

| Carriers | k | Depth (eV) | Copies | Bands |
| --- | --- | --- | --- | --- |
| holes | (0.5, 0.5, 0) | 0.000 | 1 | 1 |
| holes | (0.3, −0.15, 0.444) | 0.105 | 2 | 1 |
| holes | (0.5, 0.5, 0.5) | 0.194 | 1 | 1 |
| holes | (0.5, 0, 0.5) | 0.218 | 1 | 1 |
| electrons | (0.5, 0, 0.5) | 0.000 | 1 | 1 |
| electrons | (0, 0, 0) | 0.243 | 1 | 1 |

The highest valence band is 0.04 eV wide among the calculated points, and the lowest conduction band 0.22 eV.

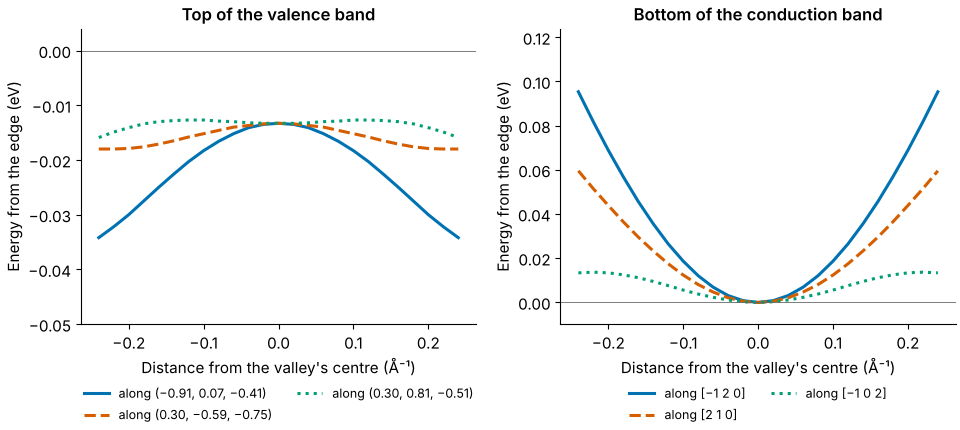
The interpolated bands of Sr3Sn2Mo7O28 (S45) near each edge, in r²SCAN, along the three principal axes of that side's conductivity. Thick lines are the band at the edge, and thin ones any of the next three that come into view. The two panels have their own scales.

The band at the holes' edge, in eV from that edge, through k = (0.5, 0.5, 0):

| Distance (Å⁻¹) | Along (−0.91, 0.07, −0.41) | Along (0.30, −0.59, −0.75) | Along (0.30, 0.81, −0.51) |
| --- | --- | --- | --- |
| −0.24 | −0.0342 | −0.0180 | −0.0159 |
| −0.22 | −0.0322 | −0.0180 | −0.0149 |
| −0.20 | −0.0300 | −0.0179 | −0.0141 |
| −0.18 | −0.0275 | −0.0176 | −0.0134 |
| −0.16 | −0.0250 | −0.0171 | −0.0130 |
| −0.14 | −0.0226 | −0.0165 | −0.0128 |
| −0.12 | −0.0203 | −0.0158 | −0.0127 |
| −0.10 | −0.0183 | −0.0152 | −0.0127 |
| −0.08 | −0.0166 | −0.0146 | −0.0129 |
| −0.06 | −0.0152 | −0.0140 | −0.0130 |
| −0.04 | −0.0141 | −0.0137 | −0.0132 |
| −0.02 | −0.0135 | −0.0134 | −0.0133 |
| 0.00 | −0.0133 | −0.0133 | −0.0133 |
| 0.02 | −0.0135 | −0.0134 | −0.0133 |
| 0.04 | −0.0141 | −0.0137 | −0.0132 |
| 0.06 | −0.0152 | −0.0140 | −0.0130 |
| 0.08 | −0.0166 | −0.0146 | −0.0129 |
| 0.10 | −0.0183 | −0.0152 | −0.0127 |
| 0.12 | −0.0203 | −0.0158 | −0.0127 |
| 0.14 | −0.0226 | −0.0165 | −0.0128 |
| 0.16 | −0.0250 | −0.0171 | −0.0130 |
| 0.18 | −0.0275 | −0.0176 | −0.0134 |
| 0.20 | −0.0300 | −0.0179 | −0.0141 |
| 0.22 | −0.0322 | −0.0180 | −0.0149 |
| 0.24 | −0.0342 | −0.0180 | −0.0159 |

Its rise is its mean move away from the gap at ±0.04 Å⁻¹, and a parabola has m/mₑ = 3.81 eV Å² × k² over that rise. These masses are the fitted series' at this one point, and the next section's average over all the warm carriers. A rise that is smaller than the fit's miss of 0.9 meV gives only a rough one.

| Along | Rise (meV) | Mass (mₑ) |
| --- | --- | --- |
| (−0.91, 0.07, −0.41) | 0.80 | 7.6 |
| (0.30, −0.59, −0.75) | 0.40 | 15 |
| (0.30, 0.81, −0.51) | −0.10 | flat |

The band at the electrons' edge, in eV from that edge, through k = (0.5, 0, 0.5):

| Distance (Å⁻¹) | Along [−1 2 0] | Along [2 1 0] | Along [−1 0 2] |
| --- | --- | --- | --- |
| −0.24 | 0.0953 | 0.0595 | 0.0133 |
| −0.22 | 0.0817 | 0.0514 | 0.0136 |
| −0.20 | 0.0688 | 0.0438 | 0.0133 |
| −0.18 | 0.0568 | 0.0364 | 0.0124 |
| −0.16 | 0.0456 | 0.0295 | 0.0111 |
| −0.14 | 0.0355 | 0.0232 | 0.0094 |
| −0.12 | 0.0264 | 0.0174 | 0.0075 |
| −0.10 | 0.0186 | 0.0123 | 0.0055 |
| −0.08 | 0.0120 | 0.0080 | 0.0037 |
| −0.06 | 0.0068 | 0.0046 | 0.0022 |
| −0.04 | 0.0030 | 0.0020 | 0.0010 |
| −0.02 | 0.0007 | 0.0004 | 0.0002 |
| 0.00 | −0.0001 | −0.0001 | −0.0001 |
| 0.02 | 0.0007 | 0.0004 | 0.0002 |
| 0.04 | 0.0030 | 0.0020 | 0.0010 |
| 0.06 | 0.0068 | 0.0046 | 0.0022 |
| 0.08 | 0.0120 | 0.0080 | 0.0037 |
| 0.10 | 0.0186 | 0.0123 | 0.0055 |
| 0.12 | 0.0264 | 0.0174 | 0.0075 |
| 0.14 | 0.0355 | 0.0232 | 0.0094 |
| 0.16 | 0.0456 | 0.0295 | 0.0111 |
| 0.18 | 0.0568 | 0.0364 | 0.0124 |
| 0.20 | 0.0688 | 0.0438 | 0.0133 |
| 0.22 | 0.0817 | 0.0514 | 0.0136 |
| 0.24 | 0.0953 | 0.0595 | 0.0133 |

Its rises and masses are found in the same way.

| Along | Rise (meV) | Mass (mₑ) |
| --- | --- | --- |
| [−1 2 0] | 3.10 | 2.0 |
| [2 1 0] | 2.10 | 2.9 |
| [−1 0 2] | 1.10 | 5.5 |

### Effective masses

The mass that counts for conduction averages over every valley and band that the carriers occupy. With one time τ between collisions, σ = ne²τ/m, so the calculated σ/τ and n give the tensor 1/m without any knowledge of τ.

For holes at 300 K, BoltzTraP2 returned these densities and conductivities, with σ/τ in 10¹⁶ S/(m s):

| Fermi level into the band (eV) | Holes per cm³ | xx | xy | xz | yy | yz | zz |
| --- | --- | --- | --- | --- | --- | --- | --- |
| −0.300 | 1.00×10¹⁶ | 0.0010 | −0.0001 | 0.0002 | 0.0004 | 0.0000 | 0.0006 |
| −0.280 | 2.17×10¹⁶ | 0.0021 | −0.0002 | 0.0005 | 0.0009 | 0.0001 | 0.0012 |
| −0.260 | 4.71×10¹⁶ | 0.0045 | −0.0003 | 0.0011 | 0.0019 | 0.0002 | 0.0026 |
| −0.240 | 1.02×10¹⁷ | 0.0097 | −0.0007 | 0.0024 | 0.0041 | 0.0004 | 0.0056 |
| −0.220 | 2.21×10¹⁷ | 0.0210 | −0.0016 | 0.0053 | 0.0089 | 0.0009 | 0.0122 |
| −0.200 | 4.80×10¹⁷ | 0.0456 | −0.0035 | 0.0114 | 0.0192 | 0.0019 | 0.0265 |
| −0.180 | 1.04×10¹⁸ | 0.0988 | −0.0076 | 0.0247 | 0.0417 | 0.0042 | 0.0573 |
| −0.160 | 2.25×10¹⁸ | 0.2140 | −0.0165 | 0.0534 | 0.0903 | 0.0091 | 0.1242 |
| −0.140 | 4.88×10¹⁸ | 0.4630 | −0.0357 | 0.1155 | 0.1953 | 0.0197 | 0.2685 |
| −0.120 | 1.05×10¹⁹ | 0.9991 | −0.0771 | 0.2491 | 0.4214 | 0.0424 | 0.5792 |
| −0.100 | 2.28×10¹⁹ | 2.1452 | −0.1658 | 0.5343 | 0.9048 | 0.0912 | 1.2421 |
| −0.080 | 4.88×10¹⁹ | 4.5559 | −0.3532 | 1.1327 | 1.9220 | 0.1937 | 2.6319 |

Between those rows, the 1.0×10¹⁷ holes per cm³ of a net doping of 10¹⁷ have this σ/τ, in the same unit:

```
    0.009510    -0.000733     0.002373
   -0.000733     0.004011     0.000404
    0.002373     0.000404     0.005517
```

Dividing by ne²/mₑ = 0.2818, also in that unit, gives 1/m in 1/mₑ:

```
    0.03375    -0.00260     0.00842
   -0.00260     0.01423     0.00143
    0.00842     0.00143     0.01958
```

Its principal masses are 26 along (0.91, −0.07, 0.41), over 30 along (−0.30, 0.59, 0.75) and over 30 along (0.30, 0.81, −0.51). The conductivity mass of grains side by side is their harmonic mean, 44.4 mₑ, which says only that the band is flat and its carriers are localised. The Fermi level lies 0.241 eV from the edge, inside the gap, where one parabolic band of free electrons would hold 2.28×10¹⁵ per cm³. The density-of-states mass is therefore (1.00×10¹⁷/2.28×10¹⁵)^(2/3) = 12.4 mₑ.

With four different tenths of the k-points left out of the fit, though never the two at the edges, the conductivity mass is 45.01, 44.55, 44.95 and 44.83. Its largest change, 0.60 mₑ, is taken as the error from the sampling.

For electrons at 300 K, BoltzTraP2 returned these densities and conductivities, with σ/τ in 10¹⁶ S/(m s):

| Fermi level into the band (eV) | Electrons per cm³ | xx | xy | xz | yy | yz | zz |
| --- | --- | --- | --- | --- | --- | --- | --- |
| −0.250 | 1.09×10¹⁶ | 0.0080 | −0.0019 | 0.0001 | 0.0110 | 0.0000 | 0.0007 |
| −0.230 | 2.37×10¹⁶ | 0.0174 | −0.0040 | 0.0002 | 0.0237 | 0.0000 | 0.0015 |
| −0.210 | 5.14×10¹⁶ | 0.0377 | −0.0088 | 0.0004 | 0.0515 | 0.0000 | 0.0033 |
| −0.190 | 1.11×10¹⁷ | 0.0818 | −0.0190 | 0.0008 | 0.1115 | 0.0000 | 0.0073 |
| −0.170 | 2.41×10¹⁷ | 0.1772 | −0.0411 | 0.0018 | 0.2416 | 0.0001 | 0.0157 |
| −0.150 | 5.23×10¹⁷ | 0.3838 | −0.0891 | 0.0039 | 0.5235 | 0.0001 | 0.0340 |
| −0.130 | 1.13×10¹⁸ | 0.8305 | −0.1928 | 0.0084 | 1.1330 | 0.0003 | 0.0735 |
| −0.110 | 2.45×10¹⁸ | 1.7937 | −0.4163 | 0.0181 | 2.4484 | 0.0006 | 0.1585 |
| −0.090 | 5.27×10¹⁸ | 3.8582 | −0.8952 | 0.0388 | 5.2720 | 0.0013 | 0.3396 |
| −0.070 | 1.13×10¹⁹ | 8.2271 | −1.9077 | 0.0820 | 11.2669 | 0.0027 | 0.7178 |
| −0.050 | 2.38×10¹⁹ | 17.2325 | −3.9906 | 0.1684 | 23.7110 | 0.0056 | 1.4773 |
| −0.030 | 4.89×10¹⁹ | 34.8628 | −8.0498 | 0.3283 | 48.4332 | 0.0107 | 2.8892 |
| −0.010 | 9.57×10¹⁹ | 66.3440 | −15.2192 | 0.5864 | 93.9050 | 0.0186 | 5.1874 |

Between those rows, the 1.0×10¹⁷ electrons per cm³ of a net doping of 10¹⁷ have this σ/τ, in the same unit:

```
    0.073444    -0.017049     0.000745
   -0.017049     0.100163     0.000025
    0.000745     0.000025     0.006512
```

Dividing by ne²/mₑ = 0.2818, also in that unit, gives 1/m in 1/mₑ:

```
    0.26063    -0.06050     0.00264
   -0.06050     0.35545     0.00009
    0.00264     0.00009     0.02311
```

Its principal masses are 2.6 along [−1 2 0], 4.3 along [2 1 0] and over 30 along [−1 0 2]. The conductivity mass of grains side by side is their harmonic mean, 4.69 mₑ. The Fermi level lies 0.193 eV from the edge, inside the gap, where one parabolic band of free electrons would hold 1.45×10¹⁶ per cm³. The density-of-states mass is therefore (1.00×10¹⁷/1.45×10¹⁶)^(2/3) = 3.63 mₑ.

With four different tenths of the k-points left out of the fit, though never the two at the edges, the conductivity mass is 4.695, 4.695, 4.688 and 4.697. Its largest change, 0.0051 mₑ, is taken as the error from the sampling. BoltzTraP2's four fits and sums, for both carriers, took 42 s on 4 CPUs (Intel Xeon).

Hotter carriers reach further from the edge, where a band is no longer a parabola and other valleys begin:

| Carriers | T (K) | Lightest | Middle | Heaviest | Conductivity mass | Density-of-states mass |
| --- | --- | --- | --- | --- | --- | --- |
| holes | 300 | 26.5 | over 30 | over 30 | over 30 | 12.4 |
| holes | 600 | over 30 | over 30 | over 30 | over 30 | 9.27 |
| holes | 900 | over 30 | over 30 | over 30 | over 30 | 7.90 |
| electrons | 300 | 2.60 | 4.33 | over 30 | 4.69 | 3.63 |
| electrons | 600 | 3.67 | 6.76 | over 30 | 6.95 | 3.50 |
| electrons | 900 | 5.26 | 10.4 | over 30 | 10.2 | 3.45 |

### The undoped crystal

A band holds carriers as N = 2(m kT/2πħ²)^(3/2) levels at its edge would, with m the density-of-states mass above. Heat then excites nᵢ = √(N_c N_v) exp(−E_g/2kT) of each kind. The gap is 3.806 + 1.914 = 5.720 eV, with the correction from the dielectric-dependent hybrid of r²SCAN, and is kept at its value for atoms at rest. Hybrids differ in how much exact exchange they mix in, and so in the gap. In the calculation of this polymorph's optics, HSE06 widens it by 4.861 − 3.805 = 1.056 eV. That would multiply nᵢ at 300 K by exp((1.914 − 1.056) eV/2kT), which is about 1.6×10⁷, and shows how uncertain nᵢ is.

| T (K) | N_c (per cm³) | N_v (per cm³) | E_g/2kT | nᵢ (per cm³) | Fermi level above the valence top (eV) |
| --- | --- | --- | --- | --- | --- |
| 300 | 1.73×10²⁰ | 1.10×10²¹ | 110.62 | 3.96×10⁻²⁸ | 2.884 |
| 600 | 4.64×10²⁰ | 2.00×10²¹ | 55.31 | 9.19×10⁻⁴ | 2.898 |
| 900 | 8.35×10²⁰ | 2.89×10²¹ | 36.87 | 1.50×10⁵ | 2.908 |

### Limits

A mass's error bar is its largest change when a tenth of the k-points is left out of the fit. That covers the sampling alone, and not the functional or the model. Spin–orbit coupling is left out of S45, though heavy elements make up much of a band edge in the run that relaxed the cell, so that side's mass is uncertain. No Boltzmann mobility is given for holes. The holes' conductivity mass is over 3 electron masses, so they would go only about an atomic spacing between collisions, and band transport doesn't describe them. No Boltzmann mobility is given for electrons. The electrons' conductivity mass is over 3 electron masses, so they would go only about an atomic spacing between collisions, and band transport doesn't describe them. Whether the crystal can be doped is a question for its defects.

## Thermoelectric transport in Sr3Sn2Mo7O28 (S45)

The bands are VASP's, in r²SCAN, with a Hubbard U where the polymorph has one.

The values are those of state S45, which stands for the polymorph. The bands, and any rates of scattering, are those of the calculation of the carriers.

### From the bands alone

The Seebeck coefficient S is the mean entropy that a carrier takes with it, over its charge. It depends on how the time between collisions changes with energy, and not on its size, so with few carriers, all of one kind, the bands nearly settle it. Rigid bands are filled to each doping. Two simple models show how much it hangs on the scattering: one time for all carriers, and a rate in proportion to the density of states, as sound waves give. σ/τ is the conductivity for each second of that one time. A mean S is tr(σS)/tr σ, in which each direction counts by its conductivity, so off-diagonal terms can put it outside the three entries shown. The second model's rate can turn the sign of S, which is that model's doing and no prediction. Where heat excites about as many carriers as the doping gives, electrons and holes cancel in S, which then hangs on the gap and on the ratio of their times.

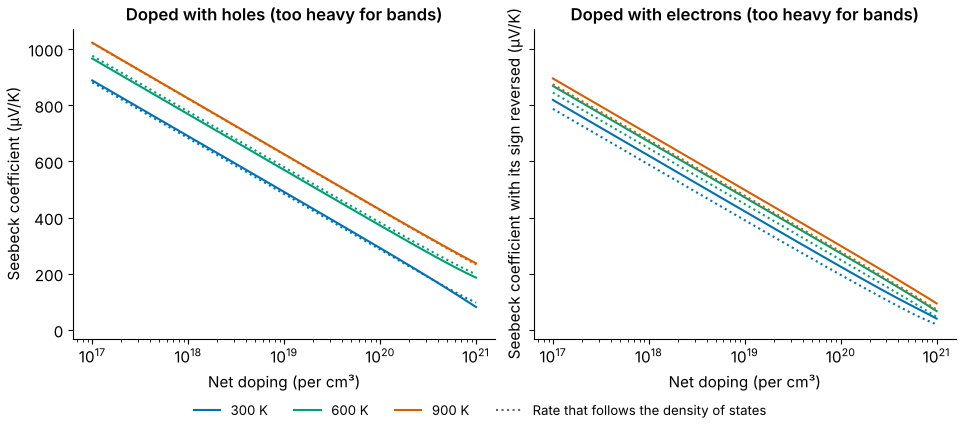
The Seebeck coefficient of Sr3Sn2Mo7O28 (S45) from its bands alone, for grains side by side. Solid lines give every carrier the same time between collisions, and dotted ones a rate of scattering in proportion to the density of states. Where the carriers are too heavy for bands, the values are only formal.

With holes, which are too heavy for band transport, so that these are formal values, BoltzTraP2's sums give the following, with S in μV/K:

| T (K) | Net doping per cm³ | Fermi level into the band (eV) | S xx | S yy | S zz | Mean S | Mean S in the second model | σ/τ (S/(m s)) |
| --- | --- | --- | --- | --- | --- | --- | --- | --- |
| 300 | 10¹⁷ | −0.241 | +890 | +905 | +876 | +888 | +881 | 6.35×10¹³ |
| 300 | 3×10¹⁷ | −0.212 | +795 | +810 | +781 | +793 | +786 | 1.90×10¹⁴ |
| 300 | 10¹⁸ | −0.181 | +692 | +706 | +677 | +690 | +683 | 6.34×10¹⁴ |
| 300 | 3×10¹⁸ | −0.153 | +597 | +612 | +583 | +595 | +588 | 1.90×10¹⁵ |
| 300 | 10¹⁹ | −0.121 | +493 | +508 | +479 | +491 | +484 | 6.32×10¹⁵ |
| 300 | 3×10¹⁹ | −0.093 | +398 | +413 | +384 | +396 | +390 | 1.88×10¹⁶ |
| 300 | 10²⁰ | −0.061 | +293 | +309 | +279 | +291 | +286 | 6.09×10¹⁶ |
| 300 | 3×10²⁰ | −0.030 | +195 | +215 | +180 | +194 | +192 | 1.68×10¹⁷ |
| 300 | 10²¹ | +0.009 | +80 | +118 | +62 | +81 | +97 | 4.07×10¹⁷ |
| 600 | 10¹⁷ | −0.512 | +977 | +989 | +940 | +966 | +976 | 3.71×10¹³ |
| 600 | 3×10¹⁷ | −0.455 | +883 | +894 | +845 | +872 | +881 | 1.11×10¹⁴ |
| 600 | 10¹⁸ | −0.393 | +779 | +790 | +741 | +768 | +778 | 3.71×10¹⁴ |
| 600 | 3×10¹⁸ | −0.336 | +684 | +696 | +647 | +673 | +683 | 1.11×10¹⁵ |
| 600 | 10¹⁹ | −0.274 | +581 | +592 | +543 | +569 | +579 | 3.70×10¹⁵ |
| 600 | 3×10¹⁹ | −0.217 | +486 | +497 | +448 | +475 | +485 | 1.11×10¹⁶ |
| 600 | 10²⁰ | −0.154 | +383 | +394 | +345 | +372 | +382 | 3.64×10¹⁶ |
| 600 | 3×10²⁰ | −0.094 | +291 | +301 | +251 | +279 | +290 | 1.05×10¹⁷ |
| 600 | 10²¹ | −0.020 | +201 | +203 | +154 | +186 | +197 | 3.11×10¹⁷ |
| 900 | 10¹⁷ | −0.797 | +1037 | +1022 | +1004 | +1022 | +1021 | 3.10×10¹³ |
| 900 | 3×10¹⁷ | −0.711 | +942 | +927 | +909 | +928 | +927 | 9.29×10¹³ |
| 900 | 10¹⁸ | −0.618 | +839 | +823 | +805 | +824 | +823 | 3.10×10¹⁴ |
| 900 | 3×10¹⁸ | −0.533 | +744 | +729 | +711 | +729 | +728 | 9.29×10¹⁴ |
| 900 | 10¹⁹ | −0.439 | +640 | +625 | +607 | +626 | +624 | 3.09×10¹⁵ |
| 900 | 3×10¹⁹ | −0.354 | +546 | +530 | +513 | +531 | +530 | 9.27×10¹⁵ |
| 900 | 10²⁰ | −0.259 | +443 | +426 | +409 | +428 | +426 | 3.07×10¹⁶ |
| 900 | 3×10²⁰ | −0.171 | +350 | +332 | +317 | +335 | +333 | 9.07×10¹⁶ |
| 900 | 10²¹ | −0.067 | +252 | +228 | +222 | +237 | +232 | 2.89×10¹⁷ |

With four different tenths of the k-points left out of the fit, the mean S at 300 K and 10¹⁹ holes per cm³ is +491.3, +491.2, +491.1 and +491.0.

With electrons, which are too heavy for band transport, so that these are formal values, BoltzTraP2's sums give the following, with S in μV/K:

| T (K) | Net doping per cm³ | Fermi level into the band (eV) | S xx | S yy | S zz | Mean S | Mean S in the second model | σ/τ (S/(m s)) |
| --- | --- | --- | --- | --- | --- | --- | --- | --- |
| 300 | 10¹⁷ | −0.193 | −806 | −834 | −764 | −819 | −787 | 6.00×10¹⁴ |
| 300 | 3×10¹⁷ | −0.164 | −711 | −739 | −669 | −724 | −692 | 1.80×10¹⁵ |
| 300 | 10¹⁸ | −0.133 | −608 | −635 | −566 | −620 | −588 | 6.00×10¹⁵ |
| 300 | 3×10¹⁸ | −0.105 | −513 | −541 | −471 | −526 | −494 | 1.80×10¹⁶ |
| 300 | 10¹⁹ | −0.073 | −409 | −437 | −368 | −422 | −391 | 5.98×10¹⁶ |
| 300 | 3×10¹⁹ | −0.044 | −314 | −343 | −274 | −328 | −297 | 1.78×10¹⁷ |
| 300 | 10²⁰ | −0.009 | −210 | −241 | −174 | −225 | −196 | 5.75×10¹⁷ |
| 300 | 3×10²⁰ | +0.031 | −115 | −151 | −92 | −134 | −106 | 1.58×10¹⁸ |
| 300 | 10²¹ | +0.099 | −11 | −55 | −20 | −40 | −19 | 3.74×10¹⁸ |
| 600 | 10¹⁷ | −0.437 | −852 | −881 | −843 | −869 | −845 | 4.05×10¹⁴ |
| 600 | 3×10¹⁷ | −0.380 | −757 | −787 | −748 | −774 | −750 | 1.22×10¹⁵ |
| 600 | 10¹⁸ | −0.317 | −654 | −683 | −644 | −670 | −646 | 4.05×10¹⁵ |
| 600 | 3×10¹⁸ | −0.261 | −559 | −588 | −550 | −575 | −552 | 1.21×10¹⁶ |
| 600 | 10¹⁹ | −0.198 | −455 | −485 | −446 | −472 | −448 | 4.04×10¹⁶ |
| 600 | 3×10¹⁹ | −0.140 | −360 | −390 | −352 | −377 | −353 | 1.20×10¹⁷ |
| 600 | 10²⁰ | −0.075 | −256 | −285 | −250 | −273 | −249 | 3.90×10¹⁷ |
| 600 | 3×10²⁰ | −0.010 | −159 | −189 | −160 | −177 | −154 | 1.08×10¹⁸ |
| 600 | 10²¹ | +0.081 | −49 | −75 | −75 | −67 | −46 | 2.64×10¹⁸ |
| 900 | 10¹⁷ | −0.700 | −884 | −902 | −896 | −895 | −875 | 2.76×10¹⁴ |
| 900 | 3×10¹⁷ | −0.615 | −789 | −808 | −801 | −801 | −780 | 8.27×10¹⁴ |
| 900 | 10¹⁸ | −0.522 | −686 | −704 | −698 | −697 | −677 | 2.75×10¹⁵ |
| 900 | 3×10¹⁸ | −0.436 | −591 | −609 | −603 | −602 | −582 | 8.26×10¹⁵ |
| 900 | 10¹⁹ | −0.343 | −487 | −505 | −499 | −498 | −478 | 2.75×10¹⁶ |
| 900 | 3×10¹⁹ | −0.257 | −392 | −410 | −405 | −403 | −383 | 8.18×10¹⁶ |
| 900 | 10²⁰ | −0.161 | −288 | −306 | −303 | −299 | −279 | 2.66×10¹⁷ |
| 900 | 3×10²⁰ | −0.069 | −192 | −209 | −212 | −203 | −183 | 7.42×10¹⁷ |
| 900 | 10²¹ | +0.048 | −87 | −97 | −123 | −94 | −73 | 1.90×10¹⁸ |

With four different tenths of the k-points left out of the fit, the mean S at 300 K and 10¹⁹ electrons per cm³ is −422.0, −422.0, −421.9 and −422.0.

### Limits

The error bar on a Seebeck coefficient from the bands alone is its largest change when a tenth of the k-points is left out of the fit. That covers the sampling alone, and not the functional or the model. Spin–orbit coupling is left out of S45, though heavy elements make up much of a band edge in the run that relaxed the cell, so that side's mass is uncertain. No power factor is given for holes. The holes' conductivity mass is over 3 electron masses, so they would go only about an atomic spacing between collisions, and band transport doesn't describe them. No power factor is given for electrons. The electrons' conductivity mass is over 3 electron masses, so they would go only about an atomic spacing between collisions, and band transport doesn't describe them. The holes are so heavy that they may hop, and the Seebeck coefficient of a band then doesn't apply. The electrons are so heavy that they may hop, and the Seebeck coefficient of a band then doesn't apply. The bands are taken as rigid, and as they are at 0 K. Whether the crystal can be doped so far, or survives these temperatures, isn't decided here.
